# Simulated properties of KLuBr4, polymorph S6

The nominal charges in KLuBr4 are K +1, Lu +3 and Br -1. A structure search gave the polymorphs and their orderings their names. “The learned potential” is the interatomic potential of that search. Our DFT code, like VASP, is a plane-wave DFT code. These logs supplement a report on the compound, whose other calculations supply the inputs that aren't derived here.

S6, an ordered state, as relaxed in r²SCAN+rVV10 with no U, in fractional coordinates:
P21/c; a 6.847, b 14.086, c 9.028, α 90.0, β 111.0, γ 90.0
K 4e 0.233 0.773 0.814
Lu 4e 0.716 0.570 0.920
Br 4e 0.537 0.387 0.907
Br 4e 0.420 0.606 0.643
Br 4e 0.985 0.493 0.788
Br 4e 0.137 0.246 0.535
K has 7 Br at 3.26–3.42 Å; Lu has 6 Br at 2.64–2.84 Å.
By those neighbours, the K polyhedra share faces with one another and form chains; the Lu polyhedra share edges with one another and form chains. All the bonds between cations and anions together form a three-dimensional network.

A calculation below may use another cell or other axes, or relax the structure again.

## Charges and bonding of KLuBr4 in polymorph S6

It is one ordered structure, in space group P21/c.

Bader's analysis divides space at the surfaces across which the electron density has no gradient, so that each nucleus has a basin. The basins were found in the density of all electrons, rebuilt from the projector-augmented waves, with the weights of Yu and Trinkle in critic2. The smooth valence density was then added up in them, since a grid can't resolve the cusps at the nuclei.

The cell has 24 atoms, and these vectors in Å, which fix the axes x, y and z and all fractional coordinates: a₁ = (-6.8467, 0.0000, -0.0396); a₂ = (3.2841, 0.0000, -8.4090); a₃ = (0.0000, -14.0860, 0.0000). The density is that of r²SCAN+rVV10 in VASP at 600 eV, on a 4×3×2 mesh of k-points, and is tabulated on a grid of 120×160×240 points.

```
       N       E                     dE             d eps       ncg     rms          rms(c)
DAV:   1    -0.440120432647E+03   -0.44012E+03   -0.51369E+00  5820   0.125E+01    0.188E+00
DAV:   2    -0.440093274433E+03    0.27158E-01   -0.50805E-01  6900   0.563E+00    0.147E+00
DAV:   3    -0.440095682163E+03   -0.24077E-02   -0.78910E-02  6900   0.101E+00    0.943E-01
DAV:   4    -0.440098443373E+03   -0.27612E-02   -0.13850E-02  7230   0.604E-01    0.253E-01
DAV:   5    -0.440099938929E+03   -0.14956E-02   -0.45539E-03  7005   0.490E-01    0.175E-01
DAV:   6    -0.440099795445E+03    0.14348E-03   -0.84735E-04  5730   0.102E-01    0.750E-02
DAV:   7    -0.440099974609E+03   -0.17916E-03   -0.18194E-04  7200   0.799E-02    0.182E-02
DAV:   8    -0.440099976722E+03   -0.21131E-05   -0.18114E-05  3705   0.412E-02
   1 F= -.44009998E+03 E0= -.44009998E+03  d E =-.113584E-17
```

This is critic2's table, with the atoms in order of atomic number. Volumes are in bohr³, each of 0.14818 Å³. The last column has the valence electrons in each basin, and the columns cp, ncp and mult, which label the sites, aren't used. Nor are Pop and Lap, the sums of the whole density and its Laplacian, which the cusps spoil.

```
* Integrated atomic properties
# Integrable properties 1 to 4
# Id   cp   ncp   Name  Z   mult     Volume            Pop             Lap          electrons
  1    1    1      K    19  --   1.45927222E+02  1.78783855E+01  2.51536333E-01  8.14623382E+00
  2    2    1      K    19  --   1.45927222E+02  1.78783855E+01  2.51536333E-01  8.14623382E+00
  3    3    1      K    19  --   1.45927222E+02  1.78783855E+01  2.51536333E-01  8.14623382E+00
  4    4    1      K    19  --   1.45927222E+02  1.78783855E+01  2.51536333E-01  8.14623382E+00
  5    5    2      Br   35  --   2.50427925E+02  3.59234924E+01  1.80446199E+00  7.73091274E+00
  6    6    2      Br   35  --   2.50427925E+02  3.59234924E+01  1.80446199E+00  7.73091274E+00
  7    7    3      Br   35  --   2.99181232E+02  3.44368266E+01 -3.62970671E-01  7.71678005E+00
  8    8    3      Br   35  --   2.99181232E+02  3.44368266E+01 -3.62970671E-01  7.71678005E+00
  9    9    4      Br   35  --   2.77792625E+02  3.54099208E+01 -1.42491646E-02  7.71047707E+00
  10   10   4      Br   35  --   2.77792625E+02  3.54099208E+01 -1.42491635E-02  7.71047707E+00
  11   11   5      Br   35  --   3.01842082E+02  3.46732410E+01 -2.05670519E-01  7.72695389E+00
  12   12   5      Br   35  --   3.01842082E+02  3.46732410E+01 -2.05670519E-01  7.72695389E+00
  13   13   5      Br   35  --   3.01842082E+02  3.46732410E+01 -2.05670519E-01  7.72695389E+00
  14   14   5      Br   35  --   3.01842082E+02  3.46732410E+01 -2.05670519E-01  7.72695389E+00
  15   15   2      Br   35  --   2.50427925E+02  3.59234924E+01  1.80446199E+00  7.73091274E+00
  16   16   2      Br   35  --   2.50427925E+02  3.59234924E+01  1.80446199E+00  7.73091274E+00
  17   17   3      Br   35  --   2.99181232E+02  3.44368266E+01 -3.62970671E-01  7.71678005E+00
  18   18   3      Br   35  --   2.99181232E+02  3.44368266E+01 -3.62970671E-01  7.71678005E+00
  19   19   4      Br   35  --   2.77792625E+02  3.54099208E+01 -1.42491631E-02  7.71047707E+00
  20   20   4      Br   35  --   2.77792625E+02  3.54099208E+01 -1.42491642E-02  7.71047707E+00
  21   21   6      Lu   71  --   9.61335762E+01  6.82609898E+01 -1.47310796E+00  2.29686425E+01
  22   22   6      Lu   71  --   9.61335762E+01  6.82609898E+01 -1.47310796E+00  2.29686425E+01
  23   23   6      Lu   71  --   9.61335762E+01  6.82609898E+01 -1.47310796E+00  2.29686425E+01
  24   24   6      Lu   71  --   9.61335762E+01  6.82609898E+01 -1.47310796E+00  2.29686425E+01
------------------------------------------------------------------------------------------------
  Sum                            5.48521865E+03  9.06331424E+02 -1.37252432E-11  2.48000000E+02
```

critic2 took 4.7 s, reading the grids included, with 16 threads (AMD EPYC).

The basins hold 248.000 of the cell's 248 valence electrons, and fill 812.83 of its 812.83 Å³. An atom's charge is the valence count that the calculation gives it, less the electrons N in its basin. Its radius is that of a sphere of the basin's volume.

| Site | Atoms | Fractional position | Valence | N | Charge (e) | Volume (Å³) | Radius (Å) |
| --- | --- | --- | --- | --- | --- | --- | --- |
| K | 4 | 0.767 0.686 0.727 | 9 | 8.146 | +0.854 | 21.62 | 1.73 |
| Lu | 4 | 0.284 0.580 0.930 | 25 | 22.969 | +2.031 | 14.25 | 1.50 |
| Br1 | 4 | 0.463 0.593 0.113 | 7 | 7.731 | -0.731 | 37.11 | 2.07 |
| Br2 | 4 | 0.580 0.857 0.894 | 7 | 7.717 | -0.717 | 44.33 | 2.20 |
| Br3 | 4 | 0.015 0.712 0.007 | 7 | 7.710 | -0.710 | 41.16 | 2.14 |
| Br4 | 4 | 0.863 0.965 0.254 | 7 | 7.727 | -0.727 | 44.73 | 2.20 |

For an error bar the charges were found again in r²SCAN with lighter settings: 500 eV, a 2×1×1 mesh, a grid of 96×128×200 points and no rVV10.

```
* Integrated atomic properties
# Integrable properties 1 to 4
# Id   cp   ncp   Name  Z   mult     Volume            Pop             Lap          electrons
  1    1    1      K    19  --   1.45963866E+02  1.76035212E+01  3.71959044E-02  8.14310828E+00
  2    2    1      K    19  --   1.45963866E+02  1.76035212E+01  3.71959044E-02  8.14310828E+00
  3    3    1      K    19  --   1.45963866E+02  1.76035212E+01  3.71959044E-02  8.14310828E+00
  4    4    1      K    19  --   1.45963866E+02  1.76035212E+01  3.71959044E-02  8.14310828E+00
  5    5    2      Br   35  --   2.50457783E+02  3.41632879E+01  4.46991286E+00  7.73190973E+00
  6    6    2      Br   35  --   2.50457783E+02  3.41632879E+01  4.46991286E+00  7.73190973E+00
  7    7    3      Br   35  --   2.99115645E+02  3.58945664E+01  5.74974559E-01  7.71693532E+00
  8    8    3      Br   35  --   2.99115645E+02  3.58945664E+01  5.74974557E-01  7.71693532E+00
  9    9    4      Br   35  --   2.77590657E+02  3.42290614E+01 -7.38051101E-01  7.71023049E+00
  10   10   4      Br   35  --   2.77590657E+02  3.42290614E+01 -7.38051100E-01  7.71023049E+00
  11   11   5      Br   35  --   3.01866710E+02  3.46527023E+01  6.84598471E-01  7.72753236E+00
  12   12   5      Br   35  --   3.01866710E+02  3.46527023E+01  6.84598471E-01  7.72753236E+00
  13   13   5      Br   35  --   3.01866710E+02  3.46527023E+01  6.84598472E-01  7.72753236E+00
  14   14   5      Br   35  --   3.01866710E+02  3.46527023E+01  6.84598472E-01  7.72753236E+00
  15   15   2      Br   35  --   2.50457783E+02  3.41632879E+01  4.46991286E+00  7.73190973E+00
  16   16   2      Br   35  --   2.50457783E+02  3.41632879E+01  4.46991286E+00  7.73190973E+00
  17   17   3      Br   35  --   2.99115645E+02  3.58945664E+01  5.74974556E-01  7.71693532E+00
  18   18   3      Br   35  --   2.99115645E+02  3.58945664E+01  5.74974559E-01  7.71693532E+00
  19   19   4      Br   35  --   2.77590657E+02  3.42290614E+01 -7.38051100E-01  7.71023049E+00
  20   20   4      Br   35  --   2.77590657E+02  3.42290614E+01 -7.38051101E-01  7.71023049E+00
  21   21   6      Lu   71  --   9.63100012E+01  7.03053198E+01 -5.02863069E+00  2.29702839E+01
  22   22   6      Lu   71  --   9.63100012E+01  7.03053198E+01 -5.02863069E+00  2.29702839E+01
  23   23   6      Lu   71  --   9.63100012E+01  7.03053198E+01 -5.02863069E+00  2.29702839E+01
  24   24   6      Lu   71  --   9.63100012E+01  7.03053198E+01 -5.02863069E+00  2.29702839E+01
------------------------------------------------------------------------------------------------
  Sum                            5.48521865E+03  9.07393836E+02  2.15676366E-11  2.48000000E+02
```

critic2 took 2.6 s, reading the grids included, with 16 threads (AMD EPYC).

Then they were found with those settings in the hybrid HSE06.

```
       N       E                     dE             d eps       ncg     rms          rms(c)
DAV:   1    -0.118541114156E+03   -0.11854E+03   -0.36739E+00   900   0.372E+01    0.281E+00
DAV:   2    -0.118658785875E+03   -0.11767E+00   -0.11756E+00   930   0.408E+00    0.222E+00
DAV:   3    -0.118650887366E+03    0.78985E-02   -0.45946E-02  1110   0.111E+00    0.157E+00
DAV:   4    -0.118644017773E+03    0.68696E-02   -0.67850E-03   840   0.540E-01    0.113E+00
DAV:   5    -0.118640732856E+03    0.32849E-02   -0.27654E-03   660   0.293E-01    0.819E-01
DAV:   6    -0.118639104121E+03    0.16287E-02   -0.11907E-03   540   0.175E-01    0.601E-01
DAV:   7    -0.118638287919E+03    0.81620E-03   -0.85498E-04   570   0.145E-01    0.438E-01
DAV:   8    -0.118637879588E+03    0.40833E-03   -0.45289E-04   480   0.128E-01    0.324E-01
DAV:   9    -0.118637708529E+03    0.17106E-03   -0.67342E-04   570   0.121E-01    0.233E-01
DAV:  10    -0.118637636316E+03    0.72213E-04   -0.29010E-04   480   0.106E-01    0.170E-01
DAV:  11    -0.118637610748E+03    0.25568E-04   -0.24289E-04   480   0.972E-02    0.123E-01
DAV:  12    -0.118637609115E+03    0.16333E-05   -0.20361E-04   480   0.902E-02    0.884E-02
DAV:  13    -0.118637618168E+03   -0.90529E-05   -0.17519E-04   480   0.801E-02    0.625E-02
DAV:  14    -0.118637630980E+03   -0.12812E-04   -0.14751E-04   480   0.739E-02
   1 F= -.11863763E+03 E0= -.11863763E+03  d E =-.251104E-42
```

```
* Integrated atomic properties
# Integrable properties 1 to 4
# Id   cp   ncp   Name  Z   mult     Volume            Pop             Lap          electrons
  1    1    1      K    19  --   1.46107017E+02  1.76048012E+01  9.73315213E-02  8.14419701E+00
  2    2    1      K    19  --   1.46107025E+02  1.76048022E+01  9.73406784E-02  8.14419774E+00
  3    3    1      K    19  --   1.46107025E+02  1.76048037E+01  9.73431301E-02  8.14419741E+00
  4    4    1      K    19  --   1.46107008E+02  1.76048023E+01  9.73236943E-02  8.14419680E+00
  5    5    2      Br   35  --   2.50382848E+02  3.41665272E+01  4.19954930E+00  7.73487549E+00
  6    6    2      Br   35  --   2.50382861E+02  3.41665295E+01  4.19944076E+00  7.73487723E+00
  7    7    3      Br   35  --   2.99164182E+02  3.59005290E+01  5.88513393E-01  7.72306827E+00
  8    8    3      Br   35  --   2.99164207E+02  3.59005279E+01  5.88512237E-01  7.72306803E+00
  9    9    4      Br   35  --   2.77745548E+02  3.42335539E+01 -6.38475764E-01  7.71506982E+00
  10   10   4      Br   35  --   2.77745534E+02  3.42335554E+01 -6.38466763E-01  7.71506999E+00
  11   11   5      Br   35  --   3.02082758E+02  3.46585483E+01  5.94217558E-01  7.73318156E+00
  12   12   5      Br   35  --   3.02082595E+02  3.46585457E+01  5.94202726E-01  7.73317967E+00
  13   13   5      Br   35  --   3.02082666E+02  3.46585483E+01  5.94240258E-01  7.73317929E+00
  14   14   5      Br   35  --   3.02082526E+02  3.46585446E+01  5.94229022E-01  7.73317569E+00
  15   15   2      Br   35  --   2.50382941E+02  3.41665285E+01  4.19943363E+00  7.73487808E+00
  16   16   2      Br   35  --   2.50382808E+02  3.41665311E+01  4.19948243E+00  7.73487654E+00
  17   17   3      Br   35  --   2.99164269E+02  3.59005294E+01  5.88534855E-01  7.72306830E+00
  18   18   3      Br   35  --   2.99164369E+02  3.59005302E+01  5.88504366E-01  7.72307134E+00
  19   19   4      Br   35  --   2.77745515E+02  3.42335539E+01 -6.38434292E-01  7.71506819E+00
  20   20   4      Br   35  --   2.77745588E+02  3.42335555E+01 -6.38426404E-01  7.71507079E+00
  21   21   6      Lu   71  --   9.58223672E+01  7.02846446E+01 -4.84105393E+00  2.29496086E+01
  22   22   6      Lu   71  --   9.58223805E+01  7.02846262E+01 -4.84108153E+00  2.29496080E+01
  23   23   6      Lu   71  --   9.58222701E+01  7.02845985E+01 -4.84109310E+00  2.29496066E+01
  24   24   6      Lu   71  --   9.58223380E+01  7.02846032E+01 -4.84116778E+00  2.29496098E+01
------------------------------------------------------------------------------------------------
  Sum                            5.48521865E+03  9.07394320E+02 -1.18243193E-11  2.48000000E+02
```

The error bar is the root of the sum of the squares of the two changes in each element's mean. It covers the settings and the choice between these two functionals, and not the choice of how to divide space.

| Element | First run (e) | Lighter settings (e) | HSE06 (e) | ± |
| --- | --- | --- | --- | --- |
| K | +0.854 | +0.857 | +0.856 | 0.003 |
| Lu | +2.031 | +2.030 | +2.050 | 0.021 |
| Br | -0.721 | -0.722 | -0.727 | 0.005 |

Hirshfeld's rule divides space otherwise. It shares the density at each point among the atoms in proportion to their free, neutral densities, and usually gives smaller charges. Here it was applied to the smooth valence density of the first run.

```
* Integrated atomic properties
# Integrable properties 1 to 4
# Id   cp   ncp   Name  Z   mult     Volume            Pop             Lap          electrons
  1    1    1      K    19  --   2.60376777E+02  1.85573855E+01  1.56607302E+00  8.80990271E+00
  2    2    1      K    19  --   2.60376777E+02  1.85573855E+01  1.56607302E+00  8.80990271E+00
  3    3    1      K    19  --   2.60376777E+02  1.85573855E+01  1.56607302E+00  8.80990271E+00
  4    4    1      K    19  --   2.60376777E+02  1.85573855E+01  1.56607302E+00  8.80990271E+00
  5    5    2      Br   35  --   1.96489655E+02  3.52940145E+01 -1.18759636E+00  7.12575996E+00
  6    6    2      Br   35  --   1.96489655E+02  3.52940145E+01 -1.18759636E+00  7.12575996E+00
  7    7    3      Br   35  --   2.33978750E+02  3.39150786E+01 -9.56424006E-01  7.21503548E+00
  8    8    3      Br   35  --   2.33978750E+02  3.39150786E+01 -9.56424006E-01  7.21503548E+00
  9    9    4      Br   35  --   2.18327695E+02  3.47908620E+01 -1.13347521E+00  7.11502276E+00
  10   10   4      Br   35  --   2.18327695E+02  3.47908620E+01 -1.13347521E+00  7.11502276E+00
  11   11   5      Br   35  --   2.31580874E+02  3.41211690E+01 -1.02585014E+00  7.19479635E+00
  12   12   5      Br   35  --   2.31580874E+02  3.41211690E+01 -1.02585014E+00  7.19479635E+00
  13   13   5      Br   35  --   2.31580874E+02  3.41211690E+01 -1.02585014E+00  7.19479635E+00
  14   14   5      Br   35  --   2.31580874E+02  3.41211690E+01 -1.02585014E+00  7.19479635E+00
  15   15   2      Br   35  --   1.96489655E+02  3.52940145E+01 -1.18759636E+00  7.12575996E+00
  16   16   2      Br   35  --   1.96489655E+02  3.52940145E+01 -1.18759636E+00  7.12575996E+00
  17   17   3      Br   35  --   2.33978750E+02  3.39150786E+01 -9.56424006E-01  7.21503548E+00
  18   18   3      Br   35  --   2.33978750E+02  3.39150786E+01 -9.56424006E-01  7.21503548E+00
  19   19   4      Br   35  --   2.18327695E+02  3.47908620E+01 -1.13347521E+00  7.11502276E+00
  20   20   4      Br   35  --   2.18327695E+02  3.47908620E+01 -1.13347521E+00  7.11502276E+00
  21   21   6      Lu   71  --   2.30550912E+02  6.99043466E+01  2.73727270E+00  2.45394828E+01
  22   22   6      Lu   71  --   2.30550912E+02  6.99043466E+01  2.73727270E+00  2.45394828E+01
  23   23   6      Lu   71  --   2.30550912E+02  6.99043466E+01  2.73727270E+00  2.45394828E+01
  24   24   6      Lu   71  --   2.30550912E+02  6.99043466E+01  2.73727270E+00  2.45394828E+01
------------------------------------------------------------------------------------------------
  Sum                            5.48521865E+03  9.06331424E+02 -3.34905437E-10  2.48000000E+02
```

critic2 took 13.5 s, reading the grids included, with 16 threads (AMD EPYC).

| Element | Valence | Mean N | Hirshfeld charge (e) | Bader charge (e) |
| --- | --- | --- | --- | --- |
| K | 9 | 8.810 | +0.190 | +0.854 |
| Lu | 25 | 24.540 | +0.460 | +2.031 |
| Br | 7 | 7.163 | -0.163 | -0.721 |

The nominal charges are oxidation states that were assumed with the composition, and not calculated, so they need not be this structure's. Against them the mean Bader charges are K +0.85 for +1 (85%), Lu +2.03 for +3 (68%) and Br -0.72 for -1 (72%).

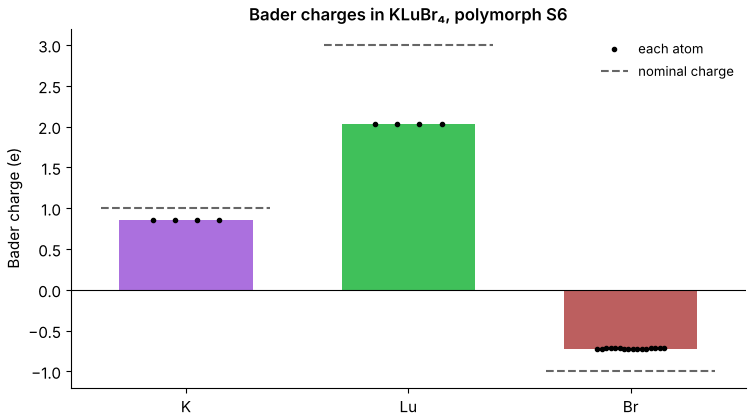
The Bader charge of each atom (dots) and each element's mean (bars), with the assumed nominal charges (dashed).

Neighbours are pairs with no third atom in the sphere that they span, and within 1.2 times either atom's nearest distance, with each distance scaled by the two covalent radii. A contact with under a fifth of the density of the densest one between the same elements is left out, as is one whose line dips twice. Along each pair's straight line the density of all electrons was interpolated, and its least value found. That lies close to the bond critical point of an unbent bond. It is low where closed shells touch, and higher where electrons are shared. Its place divides the distance into two radii.

| Pair | Distance (Å) | In the cell | Least density (e/Å³) | First radius (Å) | Second radius (Å) |
| --- | --- | --- | --- | --- | --- |
| Lu–Br2 | 2.643 | 4 | 0.379 | 1.24 | 1.40 |
| Lu–Br4 | 2.661 | 4 | 0.368 | 1.25 | 1.41 |
| Lu–Br3 | 2.742 | 4 | 0.309 | 1.26 | 1.48 |
| Lu–Br1 | 2.787 | 4 | 0.276 | 1.28 | 1.50 |
| Lu–Br1 | 2.832 | 4 | 0.256 | 1.30 | 1.53 |
| Lu–Br3 | 2.840 | 4 | 0.254 | 1.31 | 1.53 |
| K–Br2 | 3.257 | 4 | 0.073 | 1.50 | 1.76 |
| K–Br4 | 3.272 | 4 | 0.076 | 1.47 | 1.80 |
| K–Br4 | 3.304 | 4 | 0.070 | 1.52 | 1.78 |
| K–Br2 | 3.324 | 4 | 0.070 | 1.50 | 1.83 |
| K–Br1 | 3.330 | 4 | 0.066 | 1.53 | 1.80 |
| K–Br1 | 3.360 | 4 | 0.057 | 1.55 | 1.81 |
| K–Br3 | 3.419 | 4 | 0.054 | 1.54 | 1.88 |
| K–Lu | 4.221 | 4 | 0.029 | 1.77 | 2.45 |
| K–K | 4.561 | 4 | 0.017 | 2.28 | 2.28 |

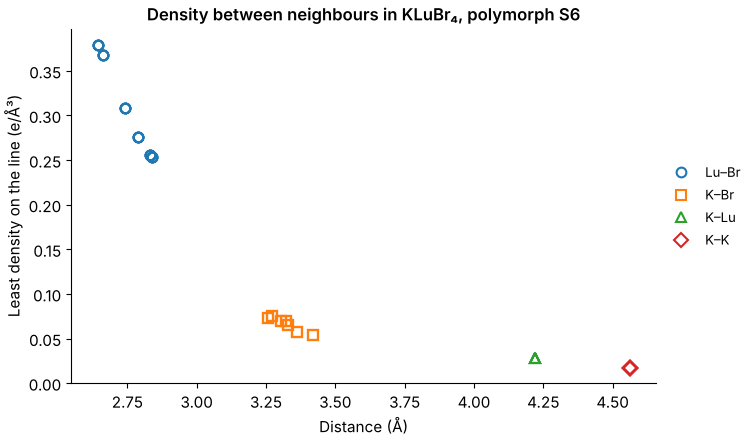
The least electron density on the straight line between each pair of neighbours, against their distance.

This is the density in e/Å³ along the densest contact of each pair of elements, against the share of the way from the first atom to the second.

| Share | Lu–Br, 2.64 Å | K–Br, 3.27 Å | K–Lu, 4.22 Å | K–K, 4.56 Å |
| --- | --- | --- | --- | --- |
| 0.15 | 29 | 3.91 | 2.5 | 2.03 |
| 0.20 | 9.29 | 2.3 | 0.952 | 0.67 |
| 0.25 | 4.15 | 1.08 | 0.317 | 0.2 |
| 0.30 | 1.91 | 0.469 | 0.107 | 0.0634 |
| 0.35 | 0.918 | 0.203 | 0.0444 | 0.027 |
| 0.40 | 0.516 | 0.102 | 0.0296 | 0.0184 |
| 0.45 | 0.386 | 0.0757 | 0.0296 | 0.0168 |
| 0.50 | 0.398 | 0.0893 | 0.0348 | 0.0167 |
| 0.55 | 0.49 | 0.137 | 0.0421 | 0.0168 |
| 0.60 | 0.657 | 0.23 | 0.052 | 0.0184 |
| 0.65 | 0.906 | 0.393 | 0.0707 | 0.027 |
| 0.70 | 1.25 | 0.669 | 0.131 | 0.0635 |
| 0.75 | 1.85 | 1.1 | 0.381 | 0.2 |
| 0.80 | 3.98 | 1.88 | 1.36 | 0.671 |
| 0.85 | 16.2 | 5.63 | 4.85 | 2.03 |

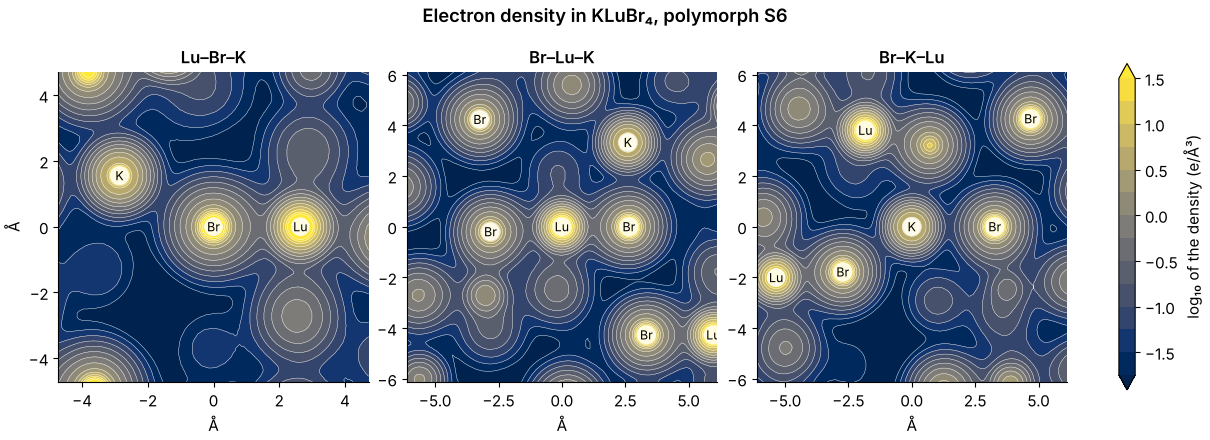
The density of all electrons in planes through Lu–Br–K, Br–Lu–K and Br–K–Lu, with contours a quarter of a decade apart. Atoms within 0.35 Å of a plane are labelled.

The electron localisation function, ELF, is near 1 where electrons pair, 0.5 in a uniform gas, and near 0 between closed shells. It was found from the smooth valence orbitals on a grid of 42×54×84 points, so it is only qualitative near a nucleus, and means nothing inside the cores. These are its values along the same lines.

| Share | Lu–Br | K–Br | K–Lu | K–K |
| --- | --- | --- | --- | --- |
| 0.25 | 0.65 | 0.85 | 0.66 | 0.51 |
| 0.30 | 0.54 | 0.72 | 0.21 | 0.09 |
| 0.35 | 0.35 | 0.34 | 0.02 | 0.01 |
| 0.40 | 0.20 | 0.06 | 0.01 | 0.01 |
| 0.45 | 0.18 | 0.03 | 0.02 | 0.01 |
| 0.50 | 0.36 | 0.12 | 0.04 | 0.01 |
| 0.55 | 0.65 | 0.49 | 0.05 | 0.01 |
| 0.60 | 0.81 | 0.77 | 0.04 | 0.01 |
| 0.65 | 0.85 | 0.85 | 0.03 | 0.01 |
| 0.70 | 0.86 | 0.88 | 0.05 | 0.09 |
| 0.75 | 0.83 | 0.89 | 0.21 | 0.52 |

| Pair | Mean ELF where the density is least |
| --- | --- |
| Lu–Br | 0.18 |
| K–Br | 0.03 |
| K–Lu | 0.02 |
| K–K | 0.01 |

Its maxima above 0.6 that lie over 0.45 Å from every nucleus mark bonding pairs, lone pairs, or the closed outer shell of an anion or a cation. One this close to a heavy atom can lie inside its core. In a void with almost no density the function is unreliable. Those over 0.5 Å beyond the nearest atom's covalent radius aren't listed. This is the highest beside each site.

| Nearest site | ELF | Fractional position | Distance (Å) | Next nearest | Its distance (Å) |
| --- | --- | --- | --- | --- | --- |
| Br3 | 0.91 | 0.024 0.222 0.024 | 0.85 | Br2 | 3.26 |
| Br1 | 0.91 | 0.476 0.315 0.869 | 0.82 | K | 2.97 |
| Br2 | 0.90 | 0.333 0.611 0.440 | 0.86 | Lu | 3.07 |
| Br4 | 0.90 | 0.762 0.944 0.214 | 0.86 | Lu | 3.06 |
| K | 0.88 | 0.167 0.778 0.262 | 0.68 | Br4 | 2.85 |
| Lu | 0.70 | 0.262 0.630 0.917 | 0.55 | Br2 | 2.42 |

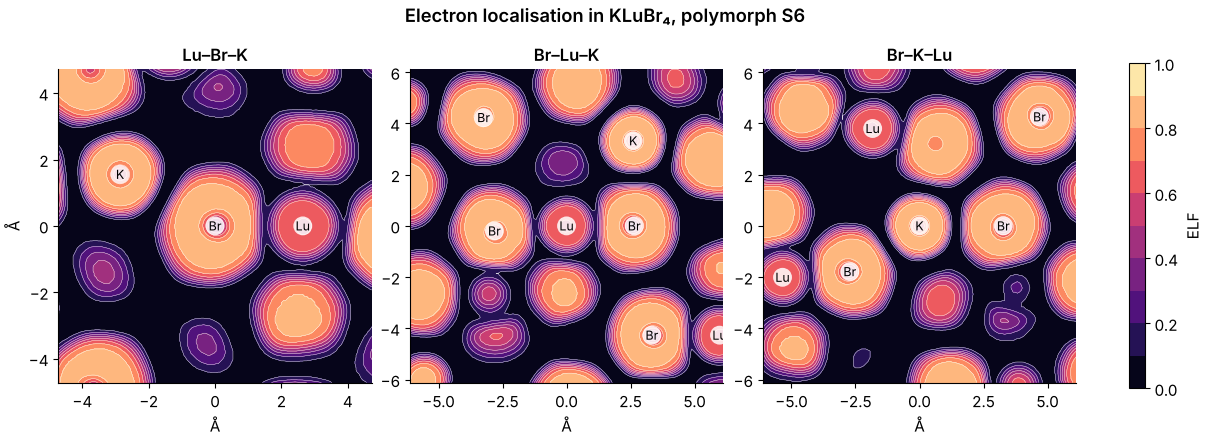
The electron localisation function of the valence electrons in planes through Lu–Br–K, Br–Lu–K and Br–K–Lu. Atoms within 0.35 Å of a plane are labelled, and values inside their cores mean nothing. Any specks or ragged edges where the density is low are numerical noise.

VASP averages an electron's electrostatic energy in the smooth density over a small sphere round each nucleus. Between atoms of one element, a lower energy tends to bind the core electrons more tightly. It isn't a core level, which also feels exchange and correlation, and the true shape of the atom's own shells inside its sphere. So calculated core levels can split by more or less. These are VASP's values in eV, with the atoms in order of atomic number.

```
 average (electrostatic) potential at core
       1 -85.2573       2 -85.2573       3 -85.2573       4 -85.2573       5 -69.6872
       6 -69.6872       7 -68.8662       8 -68.8662       9 -69.6313      10 -69.6313
      11 -69.0175      12 -69.0175      13 -69.0175      14 -69.0175      15 -69.6872
      16 -69.6872      17 -68.8662      18 -68.8662      19 -69.6313      20 -69.6313
      21 -42.8426      22 -42.8426      23 -42.8426      24 -42.8426
```

| Site | Energy at the core (eV) | Below the element's mean (eV) | Madelung potential of the Bader charges (V) | Of the nominal charges (V) |
| --- | --- | --- | --- | --- |
| K | -85.257 | 0.00 | -6.58 | -8.25 |
| Lu | -42.843 | 0.00 | -13.63 | -19.69 |
| Br1 | -69.687 | +0.39 | +7.69 | +10.86 |
| Br2 | -68.866 | -0.43 | +5.48 | +7.62 |
| Br3 | -69.631 | +0.33 | +7.09 | +10.28 |
| Br4 | -69.017 | -0.28 | +5.99 | +8.19 |

The Madelung potentials are Ewald sums over point charges at the other nuclei. A higher one binds electrons more tightly, but it leaves out the atom's own charge and the shapes of its neighbours, so it need not follow small shifts. Their energy, E = ½ Σ qV, is -4.35 eV per atom with the Bader charges and -8.69 with the nominal ones.

## Thermal expansion and heat capacity of polymorph S6

The phonons here are calculated in the learned interatomic potential that was used for the structure search.

A harmonic crystal doesn't expand. A real one does because its frequencies change with strain, so that straining it can lower the phonons' free energy at the cost of some elastic energy. Two routes are taken. The first expands to first order about the static structure, which gives every direction. The second finds the least of the free energy over several volumes, which also gives the bulk modulus against temperature, but it keeps the static shape of the cell at each volume. Neither includes the change of frequency that the phonons' own amplitudes bring.

### Polymorph S6

The structure (P2_1/c, 24 atoms) was taken from DFT and relaxed again in the learned potential, since phonons need a structure at rest in the forces that are used. Its volume went from 33.868 to 34.022 Å³ per atom, a change of 0.5%, and the furthest that an atom moved within the cell was 0.058 Å. The conventional cell is then a = 6.819, b = 14.196 and c = 9.062 Å, with α = 90.0°, β = 111.4° and γ = 90.0°.

The force constants come from moving each of the 24 atoms of the primitive cell by ±0.02 Å along three axes, in a supercell of 192 atoms whose shortest repeat is 19.7 Å. On a mesh of 12×10×6 wave vectors, which avoids Γ, the frequencies reach 6.28 THz and average 3.05 THz. As interpolated, the lowest is imaginary, at 0.18i THz, and the 0.13% of the modes that are imaginary or under 0.1 THz are left out of every sum.

The softest interpolated modes were calculated again in supercells that hold their wave vectors, which are given in the conventional cell's reciprocal axes.

| q | Atoms in the supercell | Lowest mode as interpolated (THz) | Calculated directly (THz) |
| --- | --- | --- | --- |
| (0, 2/5, −1/5) | 120 | 0.20i | 0.35 |
| (0, −1/2, −1/2) | 48 | 0.14i | 0.49 |
| (0, −2/5, −1/5) | 120 | 0.20i | 0.35 |

The mesh's modes are spread as follows, per atom of the crystal. Each mode is divided among the elements by their shares of its kinetic energy.

| Frequency (THz) | All | K | Br | Lu |
| --- | --- | --- | --- | --- |
| 0.00 to 0.21 | 0.0051 | 0.0004 | 0.0029 | 0.0018 |
| 0.21 to 0.42 | 0.0198 | 0.0015 | 0.0115 | 0.0068 |
| 0.42 to 0.63 | 0.0647 | 0.0055 | 0.0382 | 0.0211 |
| 0.63 to 0.84 | 0.0912 | 0.0075 | 0.0550 | 0.0286 |
| 0.84 to 1.05 | 0.1231 | 0.0093 | 0.0799 | 0.0340 |
| 1.05 to 1.26 | 0.0766 | 0.0078 | 0.0565 | 0.0123 |
| 1.26 to 1.46 | 0.1281 | 0.0139 | 0.1012 | 0.0130 |
| 1.46 to 1.67 | 0.2181 | 0.0183 | 0.1666 | 0.0332 |
| 1.67 to 1.88 | 0.1663 | 0.0115 | 0.1272 | 0.0276 |
| 1.88 to 2.09 | 0.1398 | 0.0140 | 0.1048 | 0.0210 |
| 2.09 to 2.30 | 0.1571 | 0.0175 | 0.1127 | 0.0269 |
| 2.30 to 2.51 | 0.1337 | 0.0129 | 0.0997 | 0.0210 |
| 2.51 to 2.72 | 0.1669 | 0.0140 | 0.1213 | 0.0316 |
| 2.72 to 2.93 | 0.0889 | 0.0456 | 0.0374 | 0.0059 |
| 2.93 to 3.14 | 0.0847 | 0.0442 | 0.0349 | 0.0057 |
| 3.14 to 3.35 | 0.0171 | 0.0125 | 0.0043 | 0.0004 |
| 3.35 to 3.56 | 0.1468 | 0.1069 | 0.0381 | 0.0017 |
| 3.56 to 3.77 | 0.0738 | 0.0433 | 0.0295 | 0.0011 |
| 3.77 to 3.97 | 0.1801 | 0.0386 | 0.1343 | 0.0071 |
| 3.97 to 4.18 | 0.2269 | 0.0537 | 0.1633 | 0.0099 |
| 4.18 to 4.39 | 0.0220 | 0.0062 | 0.0146 | 0.0012 |
| 4.60 to 4.81 | 0.1005 | 0.0045 | 0.0831 | 0.0129 |
| 4.81 to 5.02 | 0.1126 | 0.0035 | 0.0844 | 0.0247 |
| 5.02 to 5.23 | 0.1179 | 0.0021 | 0.0828 | 0.0330 |
| 5.23 to 5.44 | 0.0023 | 0.0001 | 0.0014 | 0.0008 |
| 5.44 to 5.65 | 0.1156 | 0.0010 | 0.0740 | 0.0407 |
| 5.65 to 5.86 | 0.0807 | 0.0009 | 0.0524 | 0.0275 |
| 5.86 to 6.07 | 0.0934 | 0.0017 | 0.0603 | 0.0314 |
| 6.07 to 6.28 | 0.0436 | 0.0008 | 0.0264 | 0.0164 |

#### Heat capacity and entropy

With x = hν/kT, a mode adds k·x²eˣ/(eˣ − 1)² to the heat capacity, k[x/(eˣ − 1) − ln(1 − e⁻ˣ)] to the entropy, and hν/2 + kT ln(1 − e⁻ˣ) to the free energy. These are averaged over the mesh, and given per atom. The mean square frequency is 11.80 THz², which corresponds to a Debye temperature of (h/k)·√(5⟨ν²⟩/3) = 213 K.

| T (K) | Free energy (meV) | Energy (meV) | Entropy (k) | Cv (k) | Cv (J/(g K)) |
| --- | --- | --- | --- | --- | --- |
| 0 | 18.90 | 18.90 | 0.0000 | 0.0000 | 0.0000 |
| 30 | 18.38 | 19.87 | 0.5768 | 0.9517 | 0.0890 |
| 40 | 17.75 | 20.86 | 0.9022 | 1.3189 | 0.1233 |
| 50 | 16.83 | 22.13 | 1.2307 | 1.6269 | 0.1521 |
| 75 | 13.33 | 26.26 | 2.0008 | 2.1565 | 0.2016 |
| 100 | 8.28 | 31.25 | 2.6656 | 2.4510 | 0.2291 |
| 125 | 1.91 | 36.73 | 3.2324 | 2.6204 | 0.2449 |
| 150 | −5.59 | 42.50 | 3.7200 | 2.7238 | 0.2546 |
| 200 | −23.41 | 54.51 | 4.5210 | 2.8360 | 0.2651 |
| 250 | −44.32 | 66.86 | 5.1605 | 2.8914 | 0.2703 |
| 300 | −67.73 | 79.39 | 5.6906 | 2.9226 | 0.2732 |
| 350 | −93.24 | 92.03 | 6.1427 | 2.9417 | 0.2750 |
| 400 | −120.58 | 104.73 | 6.5364 | 2.9542 | 0.2762 |
| 450 | −149.50 | 117.48 | 6.8849 | 2.9629 | 0.2770 |
| 500 | −179.85 | 130.26 | 7.1974 | 2.9691 | 0.2775 |
| 600 | −244.28 | 155.88 | 7.7395 | 2.9773 | 0.2783 |
| 700 | −313.00 | 181.56 | 8.1989 | 2.9823 | 0.2788 |
| 800 | −385.41 | 207.28 | 8.5973 | 2.9855 | 0.2791 |
| 900 | −461.04 | 233.01 | 8.9491 | 2.9877 | 0.2793 |
| 1000 | −539.54 | 258.77 | 9.2640 | 2.9893 | 0.2794 |

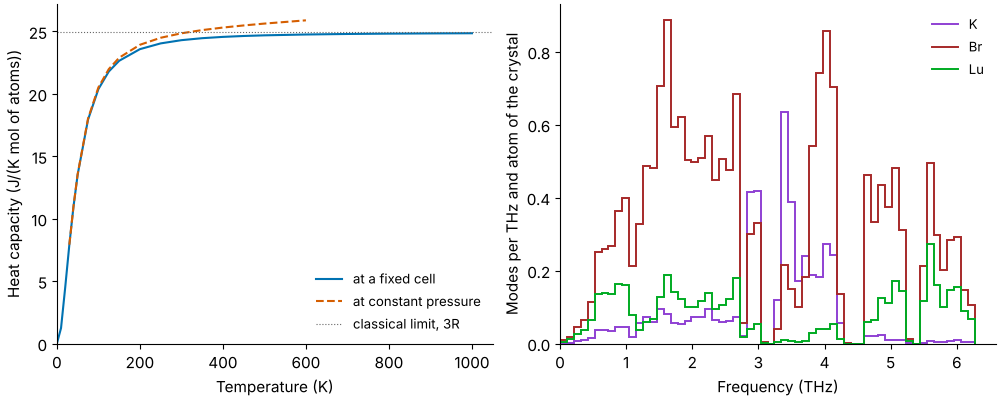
The lattice's heat capacity in S6 (left), and the density of the phonons from which it comes, divided among the elements by their shares of each mode's kinetic energy (right). The curve at constant pressure ends before the strain from warming passes 1.7% in the mean or 3% in one direction.

#### Stiffness

The cell was strained by ±0.6% in each of the six Voigt directions, with shears as engineering strains, and its atoms were relaxed each time. x, y and z are the Cartesian axes in which the conventional cell's unit vectors are a = (1.000, 0.000, 0.000), b = (0.000, 1.000, 0.000), c = (−0.366, 0.000, 0.931). Stresses are in GPa, and positive in tension.

| Strain | xx | yy | zz | yz | xz | xy | Energy (meV/atom) | Largest shift (Å) |
| --- | --- | --- | --- | --- | --- | --- | --- | --- |
| +xx | 0.177 | 0.050 | 0.033 | 0.000 | −0.009 | 0.000 | 0.117 | 0.010 |
| −xx | −0.182 | −0.051 | −0.035 | 0.000 | 0.011 | 0.000 | 0.118 | 0.010 |
| +yy | 0.050 | 0.084 | 0.040 | 0.000 | 0.011 | 0.000 | 0.059 | 0.021 |
| −yy | −0.051 | −0.079 | −0.039 | 0.000 | −0.013 | 0.000 | 0.054 | 0.021 |
| +zz | 0.033 | 0.041 | 0.093 | 0.000 | 0.011 | 0.000 | 0.064 | 0.024 |
| −zz | −0.035 | −0.042 | −0.100 | 0.000 | −0.014 | 0.000 | 0.067 | 0.023 |
| +yz | 0.000 | 0.000 | 0.000 | 0.047 | 0.000 | 0.007 | 0.034 | 0.008 |
| −yz | 0.000 | 0.000 | 0.000 | −0.047 | 0.000 | −0.007 | 0.034 | 0.008 |
| +xz | −0.010 | 0.011 | 0.012 | 0.000 | 0.026 | 0.000 | 0.020 | 0.017 |
| −xz | 0.010 | −0.011 | −0.013 | 0.000 | −0.027 | 0.000 | 0.021 | 0.017 |
| +xy | 0.000 | 0.003 | 0.000 | 0.007 | 0.000 | 0.052 | 0.033 | 0.009 |
| −xy | 0.000 | 0.003 | 0.000 | −0.007 | 0.000 | −0.052 | 0.037 | 0.009 |

Each column of the stiffness is the difference between two such stresses over 0.012. So C₁₁ = (0.177 − (−0.182))/0.012 = 29.9 GPa. Making the matrix symmetric and giving it the relaxed structure's symmetry changes no entry by more than 0.2 GPa.

| C (GPa) | xx | yy | zz | yz | xz | xy |
| --- | --- | --- | --- | --- | --- | --- |
| xx | 29.9 | 8.4 | 5.7 | 0.0 | −1.7 | 0.0 |
| yy | 8.4 | 13.6 | 6.7 | 0.0 | 1.9 | 0.0 |
| zz | 5.7 | 6.7 | 16.1 | 0.0 | 2.1 | 0.0 |
| yz | 0.0 | 0.0 | 0.0 | 7.9 | 0.0 | 1.2 |
| xz | −1.7 | 1.9 | 2.1 | 0.0 | 4.4 | 0.0 |
| xy | 0.0 | 0.0 | 0.0 | 1.2 | 0.0 | 8.7 |

Its least eigenvalue is 3.4 GPa, so it resists every strain. Its inverse is the compliance S, and one over the sum of S's upper left nine entries is the static bulk modulus under even pressure, 9.7 GPa.

#### Grüneisen parameters

The force constants were calculated again in each of the twelve strained cells. A mode with eigenvector e and angular frequency ω then has γᵢ = −⟨e|∂D/∂εᵢ|e⟩/(2ω²) = −∂ln ω/∂εᵢ, where D is the dynamical matrix, and its volume parameter is the mean of γ along x, y and z. The optical modes at Γ are these. Each tensor is given the relaxed structure's symmetry, since a supercell can have less. Modes within 0.005 THz share their mean. No separate long-range electric term is added to the phonons, so the splitting of longitudinal from transverse optical modes is missing at Γ and rough near it.

| Mode | THz | Mostly | γ xx | γ yy | γ zz | γ volume |
| --- | --- | --- | --- | --- | --- | --- |
| 4 | 0.74 | Br 54% | 3.85 | 1.33 | 2.54 | 2.58 |
| 5 | 0.80 | Br 70% | 1.10 | 1.40 | 3.36 | 1.95 |
| 6 | 0.83 | Br 57% | 1.26 | 2.68 | 0.74 | 1.56 |
| 7 | 0.88 | Br 63% | 1.43 | 0.34 | 1.18 | 0.99 |
| 8 | 1.01 | Br 59% | 1.22 | 1.63 | 1.84 | 1.56 |
| 9 | 1.30 | Br 69% | 1.73 | 0.01 | 0.32 | 0.69 |
| 10 | 1.39 | Br 95% | 1.72 | 1.69 | 1.64 | 1.68 |
| 11 | 1.46 | Br 84% | 1.40 | 1.01 | 0.33 | 0.91 |
| 12 | 1.47 | Br 81% | 0.62 | 0.08 | 0.06 | 0.25 |
| 13 | 1.47 | Br 76% | 0.58 | 0.13 | 0.76 | 0.49 |
| 14 | 1.55 | Br 84% | 1.33 | −0.10 | 2.53 | 1.25 |
| 15 | 1.62 | Br 93% | 1.24 | 0.83 | 0.75 | 0.94 |
| 16 | 1.63 | Br 87% | 1.69 | 0.64 | 0.85 | 1.06 |
| 17 | 1.66 | Br 86% | 1.54 | 0.31 | 0.37 | 0.74 |
| 18 | 1.66 | Br 66% | 0.67 | −0.02 | 0.01 | 0.22 |
| 19 | 1.69 | Br 72% | 1.20 | 0.16 | −0.11 | 0.41 |
| 20 | 1.70 | Br 89% | 0.55 | 0.21 | 1.11 | 0.62 |
| 21 | 1.82 | Br 77% | 1.63 | 0.86 | 0.52 | 1.00 |
| 22 | 1.84 | Br 92% | 2.03 | 1.56 | 1.28 | 1.62 |
| 23 | 1.88 | Br 45% | 0.35 | 0.59 | 0.31 | 0.42 |
| 24 | 2.07 | Br 74% | −0.19 | 0.51 | 0.40 | 0.24 |
| 25 | 2.11 | Br 66% | 1.56 | 0.73 | 0.57 | 0.95 |
| 26 | 2.18 | Br 75% | 0.34 | 1.17 | 1.40 | 0.97 |
| 27 | 2.24 | Br 78% | 1.25 | 0.30 | 0.53 | 0.69 |
| 28 | 2.24 | Br 59% | 0.75 | 0.48 | 0.12 | 0.45 |
| 29 | 2.31 | Br 52% | 1.24 | −0.16 | 0.18 | 0.42 |
| 30 | 2.34 | Br 72% | 0.00 | −0.01 | 0.41 | 0.13 |
| 31 | 2.43 | Br 86% | 0.86 | 1.06 | 0.47 | 0.80 |
| 32 | 2.43 | Br 76% | 0.86 | 1.06 | 0.47 | 0.80 |
| 33 | 2.65 | Br 84% | 1.23 | 0.55 | 0.68 | 0.82 |
| 34 | 2.66 | Br 70% | 1.24 | 1.07 | 0.65 | 0.99 |
| 35 | 2.71 | Br 58% | −0.03 | 0.02 | 0.47 | 0.15 |
| 36 | 2.71 | Br 49% | −0.03 | 0.02 | 0.47 | 0.15 |
| 37 | 2.88 | Br 57% | 1.95 | 0.54 | 1.31 | 1.27 |
| 38 | 2.88 | K 57% | 2.26 | 0.40 | 1.45 | 1.37 |
| 39 | 2.89 | K 55% | 2.26 | 0.40 | 1.45 | 1.37 |
| 40 | 2.99 | Br 49% | 1.50 | 1.05 | 1.48 | 1.34 |
| 41 | 3.26 | K 74% | 1.22 | 2.52 | 1.73 | 1.82 |
| 42 | 3.33 | K 74% | 1.70 | 2.04 | 1.47 | 1.74 |
| 43 | 3.36 | K 77% | 1.35 | 2.45 | 1.96 | 1.92 |
| 44 | 3.57 | K 66% | 0.62 | 0.86 | 1.92 | 1.14 |
| 45 | 3.61 | K 65% | 1.24 | 1.64 | 1.33 | 1.40 |
| 46 | 3.62 | K 60% | 0.02 | 1.37 | 2.14 | 1.18 |
| 47 | 3.77 | Br 84% | 0.52 | 0.85 | 1.02 | 0.79 |
| 48 | 3.86 | Br 94% | 0.62 | 0.26 | 0.48 | 0.45 |
| 49 | 3.90 | Br 71% | 0.53 | 1.23 | 1.24 | 1.00 |
| 50 | 3.90 | Br 85% | 0.46 | 0.26 | 0.82 | 0.51 |
| 51 | 4.00 | Br 88% | 1.09 | 1.13 | 0.79 | 1.00 |
| 52 | 4.02 | Br 91% | 1.03 | 0.55 | 0.29 | 0.62 |
| 53 | 4.04 | Br 82% | 0.85 | 0.99 | 0.78 | 0.88 |
| 54 | 4.08 | Br 92% | 1.57 | 0.37 | 0.37 | 0.77 |
| 55 | 4.12 | K 82% | 0.91 | 0.93 | 2.48 | 1.44 |
| 56 | 4.15 | K 72% | 1.23 | 0.92 | 2.32 | 1.49 |
| 57 | 4.62 | Br 92% | 0.84 | 0.33 | 0.33 | 0.50 |
| 58 | 4.66 | Br 89% | 0.93 | 0.44 | 0.46 | 0.61 |
| 59 | 4.80 | Br 75% | 1.01 | 0.21 | 0.21 | 0.48 |
| 60 | 4.84 | Br 69% | 1.04 | 0.11 | 0.28 | 0.48 |
| 61 | 4.96 | Br 69% | 1.08 | 0.12 | 0.22 | 0.47 |
| 62 | 4.97 | Br 86% | 1.08 | 0.12 | 0.22 | 0.47 |
| 63 | 5.12 | Br 72% | 1.41 | 0.14 | 0.30 | 0.62 |
| 64 | 5.16 | Br 70% | 1.32 | 0.12 | 0.22 | 0.55 |
| 65 | 5.48 | Br 77% | 0.25 | 0.30 | 0.27 | 0.27 |
| 66 | 5.52 | Br 62% | 0.15 | 0.45 | 0.14 | 0.25 |
| 67 | 5.69 | Br 62% | 0.57 | 0.35 | 0.34 | 0.42 |
| 68 | 5.72 | Br 66% | 0.42 | 0.54 | 0.20 | 0.39 |
| 69 | 5.85 | Br 71% | 0.49 | 0.35 | 0.18 | 0.34 |
| 70 | 5.86 | Br 57% | 0.49 | 0.35 | 0.18 | 0.34 |
| 71 | 5.92 | Br 68% | 0.30 | 0.29 | 0.31 | 0.30 |
| 72 | 5.99 | Br 59% | 0.35 | 0.18 | 0.21 | 0.25 |

Over the whole mesh, with the branches numbered by frequency at each wave vector:

| Branch | Range (THz) | Mean γ | Its standard deviation | Heat capacity at 300 K (k) | Mostly |
| --- | --- | --- | --- | --- | --- |
| 1 | 0.18i to 0.72 | 0.11 | 2.38 | 0.911 | Br 59% |
| 2 | 0.08 to 0.78 | 0.85 | 2.24 | 0.994 | Br 59% |
| 3 | 0.21 to 0.89 | 0.95 | 0.81 | 0.999 | Br 60% |
| 4 | 0.43 to 0.92 | 1.11 | 0.73 | 0.999 | Br 60% |
| 5 | 0.58 to 0.98 | 1.19 | 0.56 | 0.998 | Br 63% |
| 6 | 0.66 to 1.04 | 1.28 | 0.43 | 0.998 | Br 63% |
| 7 | 0.84 to 1.11 | 1.25 | 0.32 | 0.998 | Br 65% |
| 8 | 0.95 to 1.14 | 1.23 | 0.22 | 0.998 | Br 66% |
| 9 | 1.10 to 1.38 | 0.88 | 0.26 | 0.997 | Br 78% |
| 10 | 1.14 to 1.40 | 0.93 | 0.38 | 0.997 | Br 79% |
| 11 | 1.28 to 1.46 | 1.02 | 0.30 | 0.996 | Br 80% |
| 12 | 1.33 to 1.48 | 1.11 | 0.29 | 0.996 | Br 79% |
| 13 | 1.39 to 1.56 | 0.87 | 0.22 | 0.995 | Br 75% |
| 14 | 1.46 to 1.58 | 0.91 | 0.18 | 0.995 | Br 76% |
| 15 | 1.51 to 1.63 | 0.92 | 0.19 | 0.995 | Br 78% |
| 16 | 1.52 to 1.65 | 0.90 | 0.21 | 0.995 | Br 78% |
| 17 | 1.60 to 1.69 | 0.82 | 0.25 | 0.994 | Br 75% |
| 18 | 1.62 to 1.71 | 0.77 | 0.25 | 0.994 | Br 74% |
| 19 | 1.67 to 1.87 | 0.87 | 0.22 | 0.994 | Br 75% |
| 20 | 1.71 to 1.88 | 0.75 | 0.25 | 0.993 | Br 77% |
| 21 | 1.76 to 1.90 | 0.72 | 0.24 | 0.993 | Br 78% |
| 22 | 1.78 to 1.94 | 0.82 | 0.20 | 0.993 | Br 80% |
| 23 | 1.88 to 2.02 | 0.72 | 0.11 | 0.992 | Br 73% |
| 24 | 1.93 to 2.10 | 0.81 | 0.13 | 0.991 | Br 76% |
| 25 | 1.99 to 2.19 | 0.70 | 0.17 | 0.991 | Br 72% |
| 26 | 2.04 to 2.22 | 0.68 | 0.18 | 0.990 | Br 74% |
| 27 | 2.10 to 2.30 | 0.56 | 0.13 | 0.990 | Br 72% |
| 28 | 2.13 to 2.32 | 0.55 | 0.15 | 0.989 | Br 72% |
| 29 | 2.24 to 2.41 | 0.55 | 0.13 | 0.989 | Br 70% |
| 30 | 2.27 to 2.42 | 0.62 | 0.11 | 0.988 | Br 73% |
| 31 | 2.37 to 2.52 | 0.65 | 0.09 | 0.987 | Br 76% |
| 32 | 2.40 to 2.55 | 0.62 | 0.11 | 0.987 | Br 75% |
| 33 | 2.52 to 2.64 | 0.55 | 0.09 | 0.986 | Br 70% |
| 34 | 2.54 to 2.68 | 0.55 | 0.10 | 0.986 | Br 74% |
| 35 | 2.62 to 2.73 | 0.52 | 0.14 | 0.985 | Br 72% |
| 36 | 2.64 to 2.74 | 0.59 | 0.12 | 0.985 | Br 75% |
| 37 | 2.80 to 2.94 | 1.39 | 0.07 | 0.982 | K 57% |
| 38 | 2.84 to 2.98 | 1.40 | 0.08 | 0.982 | K 53% |
| 39 | 2.87 to 3.02 | 1.39 | 0.08 | 0.982 | K 54% |
| 40 | 2.90 to 3.04 | 1.33 | 0.11 | 0.981 | K 50% |
| 41 | 3.27 to 3.42 | 1.83 | 0.07 | 0.976 | K 73% |
| 42 | 3.33 to 3.45 | 1.88 | 0.08 | 0.976 | K 74% |
| 43 | 3.37 to 3.52 | 1.75 | 0.11 | 0.975 | K 73% |
| 44 | 3.41 to 3.58 | 1.68 | 0.14 | 0.974 | K 71% |
| 45 | 3.59 to 3.78 | 1.13 | 0.11 | 0.972 | K 57% |
| 46 | 3.61 to 3.81 | 1.12 | 0.16 | 0.971 | K 54% |
| 47 | 3.78 to 3.89 | 0.73 | 0.17 | 0.969 | Br 72% |
| 48 | 3.81 to 3.91 | 0.65 | 0.15 | 0.969 | Br 80% |
| 49 | 3.86 to 3.97 | 0.64 | 0.13 | 0.968 | Br 82% |
| 50 | 3.89 to 4.01 | 0.84 | 0.19 | 0.968 | Br 69% |
| 51 | 3.96 to 4.04 | 0.89 | 0.12 | 0.967 | Br 75% |
| 52 | 3.97 to 4.07 | 0.90 | 0.11 | 0.966 | Br 79% |
| 53 | 3.99 to 4.15 | 0.93 | 0.18 | 0.965 | Br 69% |
| 54 | 4.01 to 4.19 | 0.83 | 0.19 | 0.965 | Br 72% |
| 55 | 4.08 to 4.26 | 0.84 | 0.22 | 0.964 | Br 70% |
| 56 | 4.09 to 4.29 | 0.92 | 0.20 | 0.964 | Br 65% |
| 57 | 4.60 to 4.77 | 0.56 | 0.03 | 0.955 | Br 85% |
| 58 | 4.64 to 4.78 | 0.59 | 0.03 | 0.954 | Br 82% |
| 59 | 4.75 to 4.93 | 0.52 | 0.03 | 0.952 | Br 76% |
| 60 | 4.79 to 4.95 | 0.52 | 0.03 | 0.951 | Br 75% |
| 61 | 4.92 to 5.07 | 0.47 | 0.03 | 0.948 | Br 74% |
| 62 | 4.96 to 5.11 | 0.46 | 0.03 | 0.948 | Br 78% |
| 63 | 5.04 to 5.15 | 0.56 | 0.03 | 0.946 | Br 69% |
| 64 | 5.11 to 5.30 | 0.54 | 0.03 | 0.945 | Br 65% |
| 65 | 5.45 to 5.58 | 0.31 | 0.03 | 0.937 | Br 63% |
| 66 | 5.52 to 5.63 | 0.32 | 0.03 | 0.936 | Br 64% |
| 67 | 5.58 to 5.73 | 0.31 | 0.04 | 0.935 | Br 64% |
| 68 | 5.59 to 5.78 | 0.29 | 0.07 | 0.934 | Br 64% |
| 69 | 5.74 to 6.07 | 0.37 | 0.03 | 0.929 | Br 66% |
| 70 | 5.77 to 6.08 | 0.35 | 0.03 | 0.928 | Br 66% |
| 71 | 5.88 to 6.27 | 0.35 | 0.04 | 0.925 | Br 63% |
| 72 | 5.92 to 6.28 | 0.34 | 0.04 | 0.924 | Br 61% |

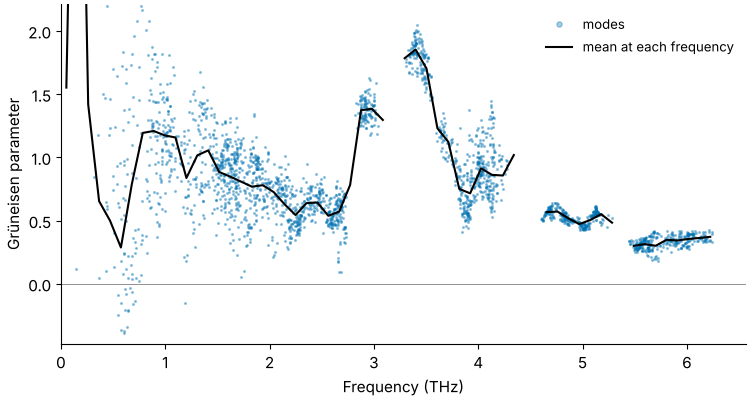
The volume Grüneisen parameters of 2,500 modes of S6 picked at random from the mesh, of which 36 lie outside the plot. A positive one softens as the crystal swells. Modes with a negative one hold 1.4% of the heat capacity at 300 K.

#### Expansion to first order

Warming at a fixed cell builds up a thermal pressure, positive in compression, whose slope with temperature is Σ c·γᵢ/V over the modes, where c is a mode's heat capacity. Letting the cell yield turns that into α = S·Σ c·γ/V. At 300 K, Cv = 2.9226 k per atom and V = 34.022 Å³ per atom, so Cv/V = 1.1860 MPa/K.

| Direction | γ, weighted by heat capacity | Thermal pressure's slope (MPa/K) | α (10⁻⁶/K) |
| --- | --- | --- | --- |
| xx | 1.038 | 1.231 | 30.02 |
| yy | 0.601 | 0.713 | 10.44 |
| zz | 0.829 | 0.984 | 45.27 |
| yz | 0.000 | 0.000 | 0.00 |
| xz | 0.079 | 0.094 | 6.76 |
| xy | 0.000 | 0.000 | 0.00 |

The first three add up to a volume coefficient of 85.7×10⁻⁶/K, and the shears are engineering strains. The tensor's principal values are 10.4, 29.3, 46.0×10⁻⁶/K. Zero-point motion alone swells the static cell by 0.61% in volume. The heat capacity at constant pressure adds T·V·α·C·α, which is 0.0662 k per atom at 300 K.

| T (K) | γ = αBV/Cv | α along a (10⁻⁶/K) | along b | along c | α volume | Volume over the static one (%) | Cp (J/(K mol of atoms)) |
| --- | --- | --- | --- | --- | --- | --- | --- |
| 30 | 0.678 | 15.25 | −5.56 | 12.08 | 27.07 | 0.639 | 7.921 |
| 40 | 0.706 | 18.46 | −2.69 | 18.06 | 39.07 | 0.673 | 10.985 |
| 50 | 0.718 | 20.85 | 0.00 | 23.09 | 48.99 | 0.717 | 13.561 |
| 75 | 0.719 | 24.69 | 4.54 | 31.11 | 65.04 | 0.862 | 18.013 |
| 100 | 0.713 | 26.76 | 6.91 | 35.13 | 73.33 | 1.036 | 20.517 |
| 125 | 0.708 | 27.94 | 8.22 | 37.30 | 77.90 | 1.225 | 21.980 |
| 150 | 0.705 | 28.65 | 8.99 | 38.57 | 80.63 | 1.424 | 22.893 |
| 200 | 0.702 | 29.42 | 9.82 | 39.92 | 83.53 | 1.835 | 23.930 |
| 250 | 0.700 | 29.81 | 10.22 | 40.57 | 84.94 | 2.257 | 24.492 |
| 300 | 0.699 | 30.02 | 10.44 | 40.93 | 85.73 | 2.683 | 24.850 |
| 350 | 0.698 | 30.15 | 10.58 | 41.15 | 86.21 | 3.113 | 25.107 |
| 400 | 0.698 | 30.24 | 10.67 | 41.29 | 86.53 | 3.545 | 25.309 |
| 450 | 0.698 | 30.29 | 10.73 | 41.39 | 86.75 | 3.978 | 25.479 |
| 500 | 0.697 | 30.34 | 10.78 | 41.46 | 86.90 | 4.413 | 25.628 |
| 600 | 0.697 | 30.39 | 10.83 | 41.55 | 87.11 | 5.283 | 25.889 |

Under 30 K the mesh is too coarse for the few modes that count. By 700 K the strain from warming has passed 1.7% in the mean or 3% in one direction, and a theory of first order gives no value.

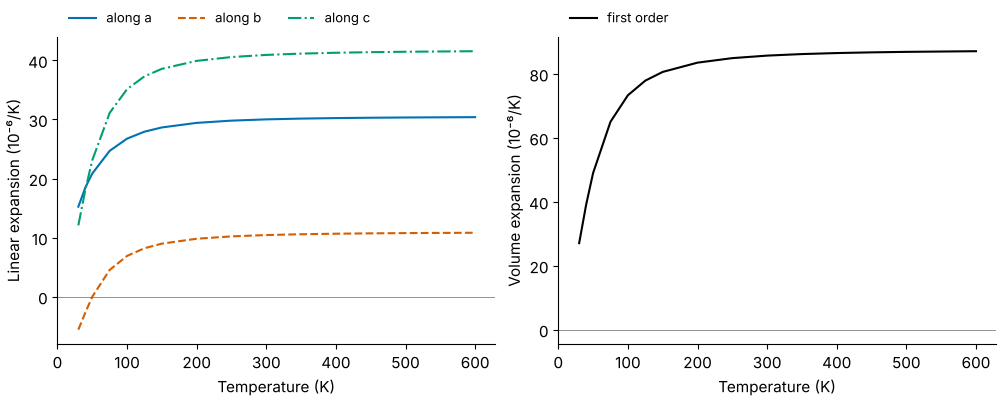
The coefficients of thermal expansion of S6, along the conventional cell's axes to first order (left) and of its volume (right). The first-order curves end before the strain from warming passes 1.7% in the mean or 3% in one direction.

#### The quasi-harmonic approximation over volume

At each of these volumes the cell's shape and the atoms were relaxed in the static potential, and the phonons were calculated again. Energies are in meV per atom, the static one being measured from the static minimum.

| Change (%) | Volume (Å³/atom) | Static energy | Static pressure (GPa) | Lowest mode (THz) | Mean (THz) | Phonons' free energy at 0 K | 300 K | 600 K | 900 K | In the fit |
| --- | --- | --- | --- | --- | --- | --- | --- | --- | --- | --- |
| −3.5 | 32.831 | 1.31 | 0.372 | 0.13i | 3.134 | 19.44 | −65.23 | −239.42 | −453.82 | no |
| −2.0 | 33.342 | 0.41 | 0.198 | 0.17i | 3.093 | 19.19 | −66.42 | −241.71 | −457.21 | no |
| −1.0 | 33.682 | 0.10 | 0.095 | 0.19i | 3.064 | 19.01 | −67.39 | −243.62 | −460.05 | no |
| 0.0 | 34.022 | 0.00 | 0.000 | 0.18i | 3.047 | 18.90 | −67.72 | −244.28 | −461.04 | no |
| 1.0 | 34.362 | 0.10 | −0.096 | 0.20i | 3.022 | 18.75 | −68.50 | −245.77 | −463.24 | no |
| 2.0 | 34.702 | 0.40 | −0.183 | 0.22i | 3.001 | 18.62 | −69.10 | −246.95 | −465.00 | no |
| 3.5 | 35.213 | 1.18 | −0.303 | 0.24i | 2.964 | 18.39 | −70.36 | −249.41 | −468.66 | no |
| 5.0 | 35.723 | 2.31 | −0.408 | 0.25i | 2.931 | 18.19 | −71.41 | −251.47 | −471.73 | no |
| 7.0 | 36.404 | 4.31 | −0.530 | 0.28i | 2.891 | 17.93 | −72.73 | −254.04 | −475.52 | no |
| 9.5 | 37.254 | 7.47 | −0.655 | 0.30i | 2.846 | 17.66 | −74.24 | −256.96 | −479.86 | no |

Modes that are imaginary or under 0.1 THz are left out of the sums, and take their entropy with them. So the fit uses the longest run of volumes round the static one in which a real lowest mode keeps a third of its frequency, the share that is left out changes by under 0.05%, the cell relaxed, and the results lie on smooth curves.

Fewer than five volumes remain, or the least free energy lies outside them even at 0 K, so this route gives no value.

#### Error bars

The first-order calculation was repeated with a supercell of 96 atoms, a mesh of 10×8×4 and strains of ±1.0%. Its lowest mode is 0.29i THz. At 300 K the two runs give the following.

| Run | α along a (10⁻⁶/K) | along b | along c | α volume | γ = αBV/Cv | Static B (GPa) | Cp (J/(K mol of atoms)) | Entropy (J/(K mol of atoms)) |
| --- | --- | --- | --- | --- | --- | --- | --- | --- |
| Main | 30.02 | 10.44 | 40.93 | 85.73 | 0.70 | 9.67 | 24.85 | 47.31 |
| Repeated | 24.92 | 44.13 | 13.28 | 91.45 | 0.74 | 9.63 | 24.89 | 47.28 |

The potential was tested against r²SCAN+rVV10 in a cell of 24 atoms of S6, at rest and with every atom moved at random by about 0.06 Å along each axis, one way and then the opposite way. The part of the forces that changes sign is harmonic, and the part that keeps its sign is anharmonic.

| Part | DFT's rms force (eV/Å) | The potential's over DFT's, by least squares | Rms miss |
| --- | --- | --- | --- |
| Harmonic | 0.3969 | 1.00 | 2% |
| Anharmonic | 0.0645 | 1.01 | 2% |

Scaling each set of constants to match DFT gives a further row. The expansion goes as the cubic constants over the square of the harmonic ones, γ as their plain ratio, B as the harmonic ones, and the entropy as −1.5R times their logarithm.

| Value | Source | Arithmetic | Change |
| --- | --- | --- | --- |
| Volume expansion, first order (10⁻⁶/K) | supercell, mesh and strain | 91.45 − 85.73 | 5.72 |
| Volume expansion, first order (10⁻⁶/K) | the potential against DFT | 85.73 × (1.00²/1.01 − 1) | −0.85 |
| Grüneisen parameter, αBV/Cv | supercell, mesh and strain | 0.74 − 0.70 | 0.04 |
| Grüneisen parameter, αBV/Cv | the potential against DFT | 0.70 × (1.00/1.01 − 1) | −0.01 |
| Cp (J/(K mol of atoms)) | supercell, mesh and strain | 24.89 − 24.85 | 0.04 |
| Cp (J/(K mol of atoms)) | the expansion's bar | 2 × 5.78/85.73 × 0.55, which is Cp − Cv | 0.07 |
| Vibrational entropy (J/(K mol of atoms)) | supercell, mesh and strain | 47.28 − 47.31 | −0.03 |
| Vibrational entropy (J/(K mol of atoms)) | the potential against DFT | 1.5R × ln 1.00 | 0.00 |
| Static bulk modulus (GPa) | supercell, mesh and strain | 9.63 − 9.67 | −0.04 |
| Static bulk modulus (GPa) | the potential against DFT | 9.67 × (1/1.00 − 1) | 0.00 |

A value's bar is the root of the sum of the squares of its changes, and at least one in the last place that is printed.

### The polymorph's values

| At 300 K | Value | Error bar | The bar covers |
| --- | --- | --- | --- |
| Volume expansion, first order (10⁻⁶/K) | 85.7 | ±5.8 | supercell, mesh and strain; the potential against DFT |
| Grüneisen parameter, αBV/Cv | 0.70 | ±0.04 | supercell, mesh and strain; the potential against DFT |
| Cp (J/(K mol of atoms)) | 24.85 | ±0.08 | supercell, mesh and strain; the expansion's bar |
| Vibrational entropy (J/(K mol of atoms)) | 47.31 | ±0.03 | supercell, mesh and strain; the potential against DFT |
| Static bulk modulus (GPa) | 9.7 | ±0.1 | supercell, mesh and strain; the potential against DFT |
| Cp (J/(g K)) | 0.279 | ±0.001 | supercell, mesh and strain; the expansion's bar |
| Debye temperature of the hot limit, from the mean square frequency (K) | 213 | not calculated | nothing |

The linear expansion of S6 at 300 K, to first order and in 10⁻⁶/K, is:

| Run | Along a | Along b | Along c | Least principal value | Middle | Greatest |
| --- | --- | --- | --- | --- | --- | --- |
| Main | 30.0 | 10.4 | 40.9 | 10.4 | 29.3 | 46.0 |
| Repeated with other settings | 24.9 | 44.1 | 13.3 | 9.7 | 37.6 | 44.1 |

As a test, six supercells were drawn from the harmonic phonons' own distribution of displacements, with zero-point motion. This is the rms force that the harmonic constants miss in them, as a share of the whole, at the first of 100, 300 and 600 K where it passes 40%. A large share need not shift an element's mean frequency much.

| T (K) | All atoms of S6 | K | Br | Lu |
| --- | --- | --- | --- | --- |
| 300 | 31% | 45% | 30% | 27% |
| 600 | 43% | 57% | 43% | 36% |

No bar covers anharmonicity beyond the quasi-harmonic level or the functional's error. The test against DFT enters only as overall ratios of the forces in a fixed cell, and strains nothing, so the potential's error can be far over these bars, most of all in the bulk modulus. The two runs' linear values differ by over half of their range, so the anisotropy isn't resolved. For S6 the route over volume gave too little to compare with, so the expansion's bar lacks the two theories' difference, which may be its largest part. With the force constants interpolated between the supercell's own wave vectors, S6 has imaginary modes down to 0.20i THz, which are left out of any sum that meets them. At q = (0, 2/5, −1/5) in the conventional cell's reciprocal axes, interpolation gives 0.20i THz, and a supercell that holds that wave vector gives 0.35 THz. So that mode is an artefact of the interpolation. In S6 43% of the rms force at 600 K isn't harmonic, so its values at that temperature and above are rough. For K in S6 45% of the rms force isn't harmonic at 300 K, so that element's motion is rough from there. No separate long-range electric term is added to the phonons, so the splitting of longitudinal from transverse optical modes is missing at Γ and rough near it. Values above room temperature assume that the phase survives.



## Inelastic neutron scattering of polymorph S6

The phonons here are calculated in the learned interatomic potential that was used for the structure search.

A neutron that creates a phonon loses that phonon's energy, so the scattering at each momentum transfer Q maps the spectrum. For one mode of angular frequency ω and eigenvector e, the strength is |Σ b·exp(−Q·U·Q/2)·(Q·e)/√m|²·(n + 1)·ħ/(2ω). Σ runs over the primitive cell's N atoms, b is the natural element's coherent scattering length in pymatgen's table, U the atom's mean square displacement, m its mass and n the mode's occupation. The dynamical matrix is taken at Q with the atoms' positions in its phases, so e already holds the phase factor through which the atoms interfere. S(Q, E) is the sum of the strengths in an energy bin, averaged over the directions of Q, and divided by N and by the bin's width. Modes under 0.1 THz are left out.

### Polymorph S6

The phonons are the learned potential's, from a supercell of 192 atoms. In each of 40 shells of Q, 0.25 1/Å thick, 100 vectors were drawn at random. The table gives S(Q, E) in thousandths of fm² per meV and atom, averaged over ranges of Q in 1/Å. Empty rows are skipped. Below the optical modes the scattering comes from few of the vectors, and is the least sure. Warming fills the low modes, but its thermal factor also weakens every one-phonon line, so the warm spectrum can lie under the cold one at high energies.

| Energy (meV) | 20 K, Q 0 to 2 | 20 K, Q 2 to 4 | 20 K, Q 4 to 6 | 20 K, Q 6 to 8 | 20 K, Q 8 to 10 | 300 K, Q 2 to 10 |
| --- | --- | --- | --- | --- | --- | --- |
| 0.0 to 0.7 | 6.5 | 94.5 | 291.3 | 305.2 | 299.1 | 966.6 |
| 0.7 to 1.3 | 12.3 | 112.3 | 375.8 | 444.2 | 742.8 | 1264.1 |
| 1.3 to 2.0 | 7.2 | 101.6 | 274.4 | 378.3 | 569.9 | 861.1 |
| 2.0 to 2.7 | 15.4 | 167.0 | 385.0 | 762.2 | 1106.9 | 1214.7 |
| 2.7 to 3.4 | 12.3 | 128.7 | 299.9 | 512.5 | 745.7 | 760.7 |
| 3.4 to 4.0 | 13.4 | 127.9 | 343.2 | 554.0 | 804.4 | 710.7 |
| 4.0 to 4.7 | 8.5 | 88.5 | 214.6 | 404.4 | 593.5 | 423.1 |
| 4.7 to 5.4 | 7.6 | 70.3 | 171.7 | 312.4 | 438.1 | 273.1 |
| 5.4 to 6.1 | 10.5 | 96.6 | 252.8 | 397.0 | 626.1 | 342.1 |
| 6.1 to 6.7 | 14.3 | 120.7 | 312.2 | 542.9 | 774.2 | 408.1 |
| 6.7 to 7.4 | 12.2 | 98.6 | 246.9 | 425.5 | 623.4 | 322.1 |
| 7.4 to 8.1 | 8.6 | 76.0 | 182.2 | 323.0 | 482.9 | 228.7 |
| 8.1 to 8.8 | 8.1 | 60.5 | 153.4 | 292.9 | 376.7 | 178.4 |
| 8.8 to 9.4 | 7.2 | 58.5 | 158.6 | 273.3 | 412.5 | 168.4 |
| 9.4 to 10.1 | 6.4 | 56.5 | 138.1 | 237.6 | 324.2 | 137.6 |
| 10.1 to 10.8 | 5.7 | 46.9 | 127.3 | 207.8 | 293.0 | 120.3 |
| 10.8 to 11.5 | 5.3 | 44.6 | 122.5 | 210.7 | 318.4 | 120.1 |
| 11.5 to 12.1 | 5.2 | 32.0 | 75.5 | 122.2 | 159.7 | 52.8 |
| 12.1 to 12.8 | 4.0 | 25.0 | 56.3 | 117.3 | 152.4 | 44.8 |
| 12.8 to 13.5 | 0.0 | 0.0 | 0.0 | 0.0 | 0.0 | 0.0 |
| 13.5 to 14.2 | 4.4 | 21.6 | 59.0 | 97.4 | 139.2 | 42.3 |
| 14.2 to 14.8 | 3.6 | 21.0 | 49.7 | 83.8 | 128.2 | 36.8 |
| 14.8 to 15.5 | 3.0 | 15.5 | 43.3 | 79.3 | 111.9 | 33.1 |
| 15.5 to 16.2 | 6.6 | 46.2 | 108.7 | 194.7 | 297.6 | 96.2 |
| 16.2 to 16.9 | 7.7 | 47.5 | 116.2 | 212.7 | 299.9 | 97.6 |
| 16.9 to 17.5 | 5.0 | 33.4 | 88.1 | 152.6 | 215.8 | 68.8 |
| 17.5 to 18.2 | 0.4 | 1.2 | 4.9 | 10.3 | 10.5 | 3.6 |
| 18.9 to 19.6 | 3.5 | 16.6 | 45.3 | 75.9 | 129.7 | 35.6 |
| 19.6 to 20.2 | 3.7 | 18.7 | 51.1 | 89.9 | 130.9 | 38.4 |
| 20.2 to 20.9 | 4.0 | 20.9 | 55.8 | 99.9 | 133.4 | 39.7 |
| 20.9 to 21.6 | 4.0 | 18.1 | 45.5 | 96.0 | 124.4 | 34.9 |
| 21.6 to 22.3 | 0.1 | 0.5 | 1.3 | 1.6 | 2.8 | 0.8 |
| 22.3 to 22.9 | 1.7 | 7.3 | 16.5 | 33.2 | 48.9 | 11.2 |
| 22.9 to 23.6 | 4.6 | 20.5 | 51.8 | 98.5 | 145.2 | 32.9 |
| 23.6 to 24.3 | 2.2 | 9.3 | 24.7 | 47.7 | 73.7 | 15.7 |
| 24.3 to 25.0 | 2.8 | 13.8 | 33.6 | 59.9 | 103.3 | 21.5 |
| 25.0 to 25.6 | 1.3 | 7.6 | 19.5 | 37.4 | 52.4 | 12.3 |
| 25.6 to 26.3 | 0.3 | 1.6 | 5.2 | 8.3 | 14.3 | 2.9 |

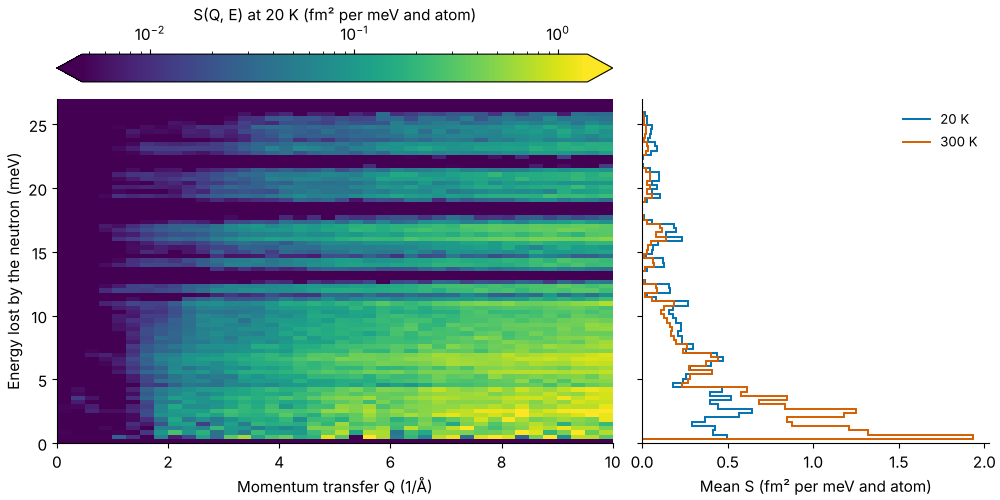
The coherent one-phonon scattering by a powder of S6 at 20 K (left, on a logarithmic scale), and its mean over Q from 2 to 10 1/Å at two temperatures (right). The speckle comes from sampling 100 vectors in each shell of Q.

These are the peaks of the mean spectrum at 20 K. A peak is a bin, 0.34 meV wide, that stands over three combined standard errors above the dip between it and any higher one. The search starts after the first bin that lies wholly above 0.1 THz, and at most the ten highest are listed.

| Energy (meV) | THz | S (fm² per meV and atom) | Standard error of S over ten batches of directions |
| --- | --- | --- | --- |
| 2.5 | 0.61 | 0.6437 | ±0.0318 |
| 3.5 | 0.86 | 0.5176 | ±0.0142 |
| 5.6 | 1.35 | 0.4058 | ±0.0130 |
| 6.6 | 1.59 | 0.4744 | ±0.0115 |
| 7.6 | 1.84 | 0.2969 | ±0.0057 |
| 11.0 | 2.65 | 0.2676 | ±0.0081 |
| 12.0 | 2.90 | 0.1650 | ±0.0047 |
| 14.0 | 3.39 | 0.1292 | ±0.0027 |
| 16.0 | 3.87 | 0.2318 | ±0.0054 |
| 16.7 | 4.04 | 0.1976 | ±0.0044 |

### Limits

As a test, six supercells were drawn from the harmonic phonons' own distribution of displacements, with zero-point motion. This is the rms force that the harmonic constants miss in them, as a share of the whole, at the first of 100, 300 and 600 K where it passes 40%. A large share need not shift an element's mean frequency much.

| T (K) | All atoms of S6 | K | Br | Lu |
| --- | --- | --- | --- | --- |
| 300 | 31% | 45% | 30% | 27% |
| 600 | 43% | 57% | 43% | 36% |

The bars cover the sampling alone. Incoherent scattering, absorption, scattering by several phonons and the modes' widths are left out, as is which Q and E an instrument can reach. With the force constants interpolated between the supercell's own wave vectors, S6 has imaginary modes down to 0.20i THz, which are left out of any sum that meets them. At q = (0, 2/5, −1/5) in the conventional cell's reciprocal axes, interpolation gives 0.20i THz, and a supercell that holds that wave vector gives 0.35 THz. So that mode is an artefact of the interpolation. In S6 43% of the rms force at 600 K isn't harmonic, so its values at that temperature and above are rough. For K in S6 45% of the rms force isn't harmonic at 300 K, so that element's motion is rough from there. No separate long-range electric term is added to the phonons, so the splitting of longitudinal from transverse optical modes is missing at Γ and rough near it.

## Local structure and the atoms' vibrations of polymorph S6

The phonons here are calculated in the learned interatomic potential that was used for the structure search.

Total scattering and X-ray absorption fine structure see distances between atoms, blurred by vibration. Neighbours tend to move together, so the blur is less than their separate motions would give. For two atoms joined by the unit vector d, the mean square relative displacement is σ² = d·U₁·d + d·U₂·d − 2⟨(d·u₁)(d·u₂)⟩, where U is an atom's own mean square displacement and the last term is summed over all the phonons with their phases.

### Polymorph S6

The phonons are the learned potential's, from a supercell of 192 atoms and a mesh of 12×10×6 wave vectors. Distances are those of its static structure, with no thermal expansion.

#### Near contacts

Each row is a set of contacts that symmetry makes equal, in the first shell of its two elements. Two elements are listed if their shortest distance is within 1.25 times the larger of their nearest-neighbour distances. A shell ends at the widest gap in their distances that begins within 1.35 times the shortest. σ² is in Å². The last column is the share of the two atoms' separate motion at 300 K that their moving together removes.

| Pair | Length (Å) | In the primitive cell | σ² at 20 K | σ² at 100 K | σ² at 200 K | σ² at 300 K | σ² at 450 K | σ² at 600 K | Correlation |
| --- | --- | --- | --- | --- | --- | --- | --- | --- | --- |
| K–Br | 3.244 | 4 | 0.0056 | 0.0095 | 0.0169 | 0.0248 | 0.0367 | 0.0488 | 64% |
| K–Br | 3.269 | 4 | 0.0060 | 0.0103 | 0.0184 | 0.0270 | 0.0401 | 0.0533 | 69% |
| K–Br | 3.307 | 4 | 0.0067 | 0.0120 | 0.0219 | 0.0322 | 0.0478 | 0.0636 | 69% |
| K–Br | 3.316 | 4 | 0.0065 | 0.0115 | 0.0209 | 0.0307 | 0.0456 | 0.0605 | 61% |
| K–Br | 3.353 | 4 | 0.0063 | 0.0114 | 0.0206 | 0.0303 | 0.0451 | 0.0599 | 52% |
| K–Br | 3.378 | 4 | 0.0069 | 0.0140 | 0.0259 | 0.0382 | 0.0568 | 0.0756 | 49% |
| K–Br | 3.411 | 4 | 0.0072 | 0.0144 | 0.0266 | 0.0393 | 0.0586 | 0.0779 | 48% |
| K–Br | 4.025 | 4 | 0.0123 | 0.0360 | 0.0697 | 0.1039 | 0.1554 | 0.2070 | 3% |
| K–Br | 4.341 | 4 | 0.0113 | 0.0311 | 0.0600 | 0.0894 | 0.1336 | 0.1780 | 7% |
| Lu–Br | 2.634 | 4 | 0.0016 | 0.0019 | 0.0028 | 0.0040 | 0.0057 | 0.0075 | 92% |
| Lu–Br | 2.651 | 4 | 0.0017 | 0.0020 | 0.0030 | 0.0042 | 0.0061 | 0.0080 | 93% |
| Lu–Br | 2.733 | 4 | 0.0019 | 0.0024 | 0.0039 | 0.0055 | 0.0081 | 0.0106 | 90% |
| Lu–Br | 2.777 | 4 | 0.0021 | 0.0028 | 0.0046 | 0.0066 | 0.0097 | 0.0128 | 88% |
| Lu–Br | 2.822 | 4 | 0.0022 | 0.0031 | 0.0052 | 0.0075 | 0.0110 | 0.0146 | 86% |
| Lu–Br | 2.825 | 4 | 0.0022 | 0.0031 | 0.0053 | 0.0076 | 0.0112 | 0.0149 | 84% |

Where a shell is narrow, a measurement sees its thermal σ² and the static variance of its lengths added together. By kind, and split at any gap of over 0.2 Å, these are:

| Pair | Contacts in the primitive cell | Mean length (Å) | Static variance (Å²) | Thermal σ² at 20 K (Å²) | At 300 K | Range of lengths (Å) | Range of σ² at 300 K |
| --- | --- | --- | --- | --- | --- | --- | --- |
| K–Br from 3.24 Å | 28 | 3.325 | 0.0030 | 0.0064 | 0.0318 | 3.244 to 3.411 | 0.0248 to 0.0393 |
| K–Br from 4.03 Å | 4 | 4.025 | 0.0000 | 0.0123 | 0.1039 | 4.025 to 4.025 | 0.1039 to 0.1039 |
| K–Br from 4.34 Å | 4 | 4.341 | 0.0000 | 0.0113 | 0.0894 | 4.341 to 4.341 | 0.0894 to 0.0894 |
| Lu–Br | 24 | 2.740 | 0.0058 | 0.0020 | 0.0059 | 2.634 to 2.825 | 0.0040 to 0.0076 |

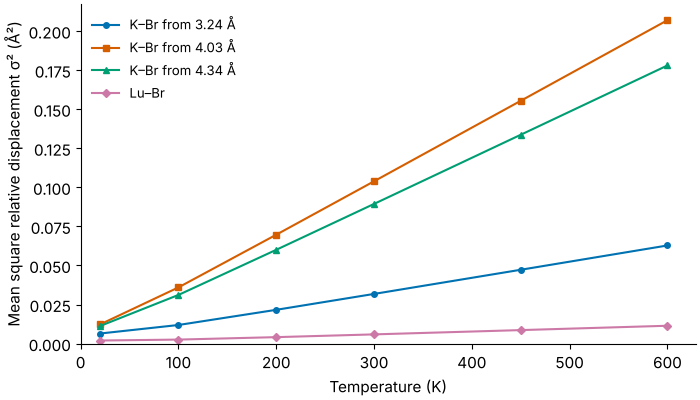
The mean σ² of each kind of near contact in S6. A stiff bond has a small value that rises slowly.

#### Pair distribution

Every pair within 13.5 Å adds a Gaussian of variance σ² at its distance. With ρᵢⱼ(r) the pairs of two elements per Å and per atom, each counted from both of its atoms, ρ the atoms per Å³ and w an element's weight, G(r) = Σ wᵢ·wⱼ·ρᵢⱼ(r)/(⟨w⟩²·r) − 4πr·ρ. Here ρ = 1/34.022. For X-rays w is taken as the atomic number, and for neutrons it is the natural element's scattering length in pymatgen's table. At 300 K, in 1/Å²:

| r (Å) | X-rays | neutrons |
| --- | --- | --- |
| 1.20 | −0.44 | −0.44 |
| 1.30 | −0.48 | −0.48 |
| 1.40 | −0.52 | −0.52 |
| 1.50 | −0.55 | −0.55 |
| 1.60 | −0.59 | −0.59 |
| 1.70 | −0.63 | −0.63 |
| 1.80 | −0.66 | −0.66 |
| 1.90 | −0.70 | −0.70 |
| 2.00 | −0.74 | −0.74 |
| 2.10 | −0.78 | −0.78 |
| 2.20 | −0.81 | −0.81 |
| 2.30 | −0.85 | −0.85 |
| 2.40 | −0.88 | −0.88 |
| 2.50 | −0.67 | −0.74 |
| 2.60 | 1.62 | 0.90 |
| 2.70 | 3.11 | 1.96 |
| 2.80 | 2.55 | 1.56 |
| 2.90 | 0.58 | 0.15 |
| 3.00 | −0.71 | −0.71 |
| 3.10 | −0.77 | −0.64 |
| 3.20 | −0.59 | −0.38 |
| 3.30 | −0.52 | −0.26 |
| 3.40 | −0.60 | −0.35 |
| 3.50 | −0.66 | −0.42 |
| 3.60 | −0.41 | −0.07 |
| 3.70 | 0.18 | 0.76 |
| 3.80 | 0.73 | 1.52 |
| 3.90 | 0.97 | 1.77 |
| 4.00 | 1.05 | 1.54 |
| 4.10 | 1.07 | 1.11 |
| 4.20 | 0.69 | 0.56 |
| 4.30 | −0.02 | 0.00 |
| 4.40 | −0.51 | −0.36 |
| 4.50 | −0.62 | −0.49 |
| 4.60 | −0.54 | −0.50 |
| 4.70 | −0.40 | −0.48 |
| 4.80 | −0.34 | −0.50 |
| 4.90 | −0.38 | −0.58 |
| 5.00 | −0.47 | −0.67 |
| 5.10 | −0.51 | −0.70 |
| 5.20 | −0.48 | −0.67 |
| 5.30 | −0.34 | −0.47 |
| 5.40 | −0.08 | −0.06 |
| 5.50 | −0.17 | −0.08 |
| 5.60 | −0.65 | −0.63 |
| 5.70 | −0.97 | −0.95 |
| 5.80 | −1.05 | −0.98 |
| 5.90 | −0.97 | −0.87 |
| 6.00 | −0.69 | −0.61 |
| 6.10 | −0.17 | −0.19 |
| 6.20 | 0.40 | 0.27 |
| 6.30 | 0.70 | 0.54 |
| 6.40 | 0.66 | 0.59 |
| 6.50 | 0.58 | 0.64 |
| 6.60 | 0.71 | 0.82 |
| 6.70 | 0.96 | 1.04 |
| 6.80 | 1.08 | 1.12 |
| 6.90 | 0.89 | 0.94 |
| 7.00 | 0.48 | 0.59 |
| 7.10 | 0.06 | 0.23 |
| 7.20 | −0.21 | 0.01 |
| 7.30 | −0.28 | −0.06 |
| 7.40 | −0.23 | 0.01 |
| 7.50 | −0.11 | 0.13 |
| 7.60 | −0.01 | 0.21 |
| 7.70 | 0.05 | 0.21 |
| 7.80 | 0.04 | 0.10 |
| 7.90 | −0.05 | −0.08 |
| 8.00 | −0.19 | −0.29 |

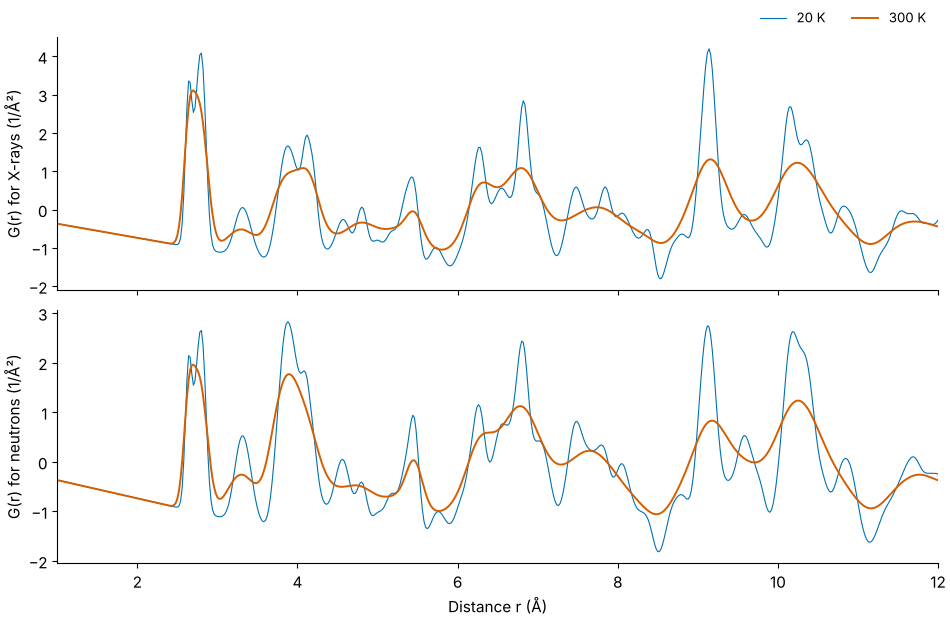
The reduced pair distribution function of S6 at 20 and 300 K, weighted for X-rays and for neutrons. The peaks' widths come from harmonic vibration alone, with no instrument's blur.

#### Kinetic energies and isotopes

An atom's kinetic energy K is half of its share of every mode's energy, and its mean force constant is its mass times its mean square angular frequency. K exceeds the classical 3kT/2 by an amount that, when hot, goes as the force constant over the mass, so among one element's sites the stiffest draws the heavy isotopes most. Modes too soft to count elsewhere are given their classical energy here. For a nominal isotope one unit heavier than the element's mean mass m, whether or not it has one, ln β = (K/kT − 3/2)/(m + 1), to first order in the mass. For the first site below at 300 K that is (39.629/25.852 − 1.5)/(39.10 + 1) = 0.82×10⁻³. Between two phases at equilibrium the difference of their 1000 ln β is the vibrational part of the fractionation, per thousand. In the heaviest elements the nucleus's size matters more.

| Element | Atoms | Nearest neighbour (Å) | K at 20 K (meV) | K at 300 K | K at 600 K | Force constant (N/m) | 1000 ln β at 300 K | At 600 K |
| --- | --- | --- | --- | --- | --- | --- | --- | --- |
| K | 4 | 3.244 | 9.581 | 39.629 | 77.983 | 27 | 0.82 | 0.21 |
| Br | 4 | 2.777 | 10.274 | 39.808 | 78.074 | 66 | 0.49 | 0.12 |
| Br | 4 | 2.634 | 8.721 | 39.662 | 78.001 | 57 | 0.42 | 0.11 |
| Br | 4 | 2.733 | 10.270 | 39.821 | 78.081 | 67 | 0.50 | 0.13 |
| Br | 4 | 2.651 | 8.815 | 39.643 | 77.992 | 55 | 0.41 | 0.10 |
| Lu | 4 | 2.634 | 10.049 | 39.910 | 78.127 | 159 | 0.25 | 0.06 |

### Limits

As a test, six supercells were drawn from the harmonic phonons' own distribution of displacements, with zero-point motion. This is the rms force that the harmonic constants miss in them, as a share of the whole, at the first of 100, 300 and 600 K where it passes 40%. A large share need not shift an element's mean frequency much.

| T (K) | All atoms of S6 | K | Br | Lu |
| --- | --- | --- | --- | --- |
| 300 | 31% | 45% | 30% | 27% |
| 600 | 43% | 57% | 43% | 36% |

The motion is harmonic, so the peaks are symmetric. These values have no error bar of their own. With the force constants interpolated between the supercell's own wave vectors, S6 has imaginary modes down to 0.20i THz, which are left out of any sum that meets them. At q = (0, 2/5, −1/5) in the conventional cell's reciprocal axes, interpolation gives 0.20i THz, and a supercell that holds that wave vector gives 0.35 THz. So that mode is an artefact of the interpolation. In S6 43% of the rms force at 600 K isn't harmonic, so its values at that temperature and above are rough. For K in S6 45% of the rms force isn't harmonic at 300 K, so that element's motion is rough from there. No separate long-range electric term is added to the phonons, so the splitting of longitudinal from transverse optical modes is missing at Γ and rough near it.

## Optical properties of KLuBr4 in polymorph S6

It is one ordered structure, in space group P21/c.

#### Set-up

The cell has 24 atoms, and these vectors in Å, which fix the axes x, y and z and all fractional coordinates: a₁ = (-6.8467, 0.0000, -0.0396); a₂ = (3.2841, 0.0000, -8.4090); a₃ = (0.0000, -14.0860, 0.0000). The ground state is that of r²SCAN+rVV10 in VASP, at 600 eV on a 4×3×2 mesh, with 248 valence electrons.

```
       N       E                     dE             d eps       ncg     rms          rms(c)
DAV:   1    -0.440120431264E+03   -0.44012E+03   -0.51369E+00  5820   0.125E+01    0.188E+00
DAV:   2    -0.440093274354E+03    0.27157E-01   -0.50805E-01  6900   0.563E+00    0.147E+00
DAV:   3    -0.440095682126E+03   -0.24078E-02   -0.78909E-02  6900   0.101E+00    0.943E-01
DAV:   4    -0.440098443346E+03   -0.27612E-02   -0.13850E-02  7230   0.604E-01    0.253E-01
DAV:   5    -0.440099938930E+03   -0.14956E-02   -0.45539E-03  7005   0.490E-01    0.175E-01
DAV:   6    -0.440099795444E+03    0.14349E-03   -0.84737E-04  5730   0.102E-01    0.750E-02
DAV:   7    -0.440099974609E+03   -0.17917E-03   -0.18194E-04  7200   0.799E-02    0.182E-02
DAV:   8    -0.440099976721E+03   -0.21118E-05   -0.18111E-05  3690   0.412E-02
   1 F= -.44009998E+03 E0= -.44009998E+03  d E =-.115746E-17
```

Its density was then held while many empty bands were found on other meshes. ε₂ is the sum of the squared dipoles of all the vertical transitions at each energy, integrated by tetrahedra, and ε₁ follows from it by the Kramers–Kronig relation. This treats electrons and holes as independent, so it has no excitons, no local fields and no transitions that need a phonon. These are the optical run's main settings.

```
ENCUT = 600
NBANDS = 355
ISMEAR = -5
SIGMA = 0.03
METAGGA = R2SCAN
LUSE_VDW = True
BPARAM = 11.95
CPARAM = 0.0093
ICHARG = 11
LOPTICS = True
OMEGAMAX = 120
NEDOS = 12001
CSHIFT = 1e-06
```

#### Convergence

On the 4×3×1 mesh VASP's real part begins with the static tensor:

```
  frequency dependent      REAL DIELECTRIC FUNCTION (independent particle, no local field effects) density-density
     E(ev)        X           Y           Z          XY          YZ          ZX
    0.000000    3.346062    3.381160    3.348507    0.000000    0.000000    0.050323
```

On the 5×4×2 mesh VASP's real part begins with the static tensor:

```
  frequency dependent      REAL DIELECTRIC FUNCTION (independent particle, no local field effects) density-density
     E(ev)        X           Y           Z          XY          YZ          ZX
    0.000000    3.340596    3.349943    3.338930    0.000000    0.000000    0.048250
```

| Mesh | Distinct points | Bands | Complete to (eV) | Least direct gap (eV) | ε₁(0) along x | Along y | Along z | Mean |
| --- | --- | --- | --- | --- | --- | --- | --- | --- |
| 4×3×1 | 7 | 360 | 24.67 | 4.668 | 3.346 | 3.381 | 3.349 | 3.359 |
| 5×4×2 | 22 | 360 | 24.51 | 4.706 | 3.341 | 3.350 | 3.339 | 3.343 |

A run is complete up to its top band's lowest level, measured from the valence top. VASP rounds the number of bands up to suit its processors, so two meshes can have unlike numbers. The finer mesh is the one used from here on. As a check, the static limit was also summed directly from the dipoles at the mesh's points, as ε = 1 + (8π e²/V) Σ w r²/ΔE, where r² is the squared dipole as a mean over x, y and z, with e² = 14.400 eV Å, V = 812.83 Å³ and w each point's weight with its spins. That gives 3.344, against 3.343 from VASP. Up to 22 eV, where both runs are complete, this sum is 3.259 on the coarser mesh and 3.254 on the finer. The table shows how this sum and the oscillator strengths build up with the transitions' energy.

| Up to (eV) | ε₁(0) so far | Electrons' worth of strength |
| --- | --- | --- |
| 5 | 1.009 | 0.13 |
| 6 | 1.360 | 6.66 |
| 7 | 1.631 | 13.25 |
| 8 | 1.921 | 22.97 |
| 9 | 2.268 | 37.75 |
| 10 | 2.533 | 51.77 |
| 11 | 2.703 | 62.74 |
| 12 | 2.826 | 72.34 |
| 14 | 2.999 | 89.30 |
| 16 | 3.103 | 103.07 |
| 18 | 3.164 | 113.27 |
| 20 | 3.208 | 122.62 |
| 22 | 3.254 | 134.57 |
| 24 | 3.282 | 143.40 |
| 26 | 3.297 | 148.87 |
| 28 | 3.302 | 150.87 |
| 30 | 3.304 | 151.81 |
| all | 3.344 | 179.35 |

A complete set of bands would give about the cell's 248 electrons, so 69 are missing, all in transitions above 24.51 eV. One electron's strength at the energy ΔE adds (4π e² ħ²/mV)/ΔE² = 1.70 eV²/ΔE² to the static permittivity. So the permittivity here is too low, by at most 69 × 1.70/24.51² = 0.19, and by less as far as those transitions lie higher.

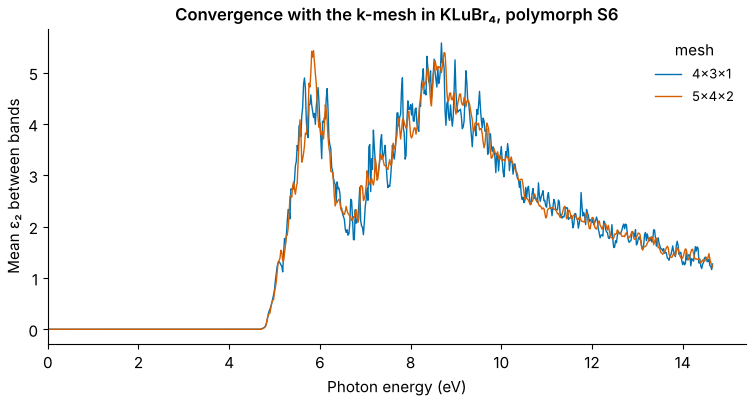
The mean ε₂ of transitions between bands on each k-mesh, as calculated, with no shift and no further smoothing.

#### The gap

The band edges were sought on the finer mesh and in a further run at the held density, at Γ and at the band edges' own points. These are VASP's levels in eV round the gap, where the edges and the least direct gap lie.

```
 k-point     2 :       0.0000   -0.5000    0.0000
  band No.  band energies     occupation
    123      -0.9773      2.00000
    124      -0.9773      2.00000
    125       4.0790      0.00000
    126       4.0790      0.00000
 k-point     3 :       0.5000    0.0000    0.0000
  band No.  band energies     occupation
    123      -1.0365      2.00000
    124      -1.0167      2.00000
    125       3.6514      0.00000
    126       3.7711      0.00000
```

So r²SCAN+rVV10 has the valence top at (0, -0.5, 0) and the conduction bottom at (0.5, 0, 0), and its gap is 3.6514 − (-0.9773) = 4.629 eV. The least direct gap is 4.668 eV, at (0.5, 0, 0).

A semilocal functional tends to make gaps too narrow, so the levels were calculated again in the hybrid HSE06. A gap needs fewer k-points than a spectrum does. It was run at 500 eV on a 2×2×1 mesh, with the band edges' own points added at no weight where the mesh lacks them. r²SCAN was run first with the same settings and no rVV10, to give the starting orbitals and a gap to compare with.

```
 k-point     3 :       0.0000    0.5000    0.0000
  band No.  band energies     occupation
    123      -0.9666      2.00000
    124      -0.9666      2.00000
    125       4.1056      0.00000
    126       4.1056      0.00000
 k-point     2 :       0.5000    0.0000    0.0000
  band No.  band energies     occupation
    123      -1.0247      2.00000
    124      -1.0048      2.00000
    125       3.6871      0.00000
    126       3.8043      0.00000
```

Its gap is 3.6871 − (-0.9666) = 4.654 eV, and its least direct gap among these few points 4.692 eV. The hybrid then took these settings and cycles.

```
ENCUT = 500
NBANDS = 150
GGA = PE
LHFCALC = True
HFSCREEN = 0.20787
PRECFOCK = Fast
```

```
       N       E                     dE             d eps       ncg     rms          rms(c)
DAV:   1    -0.118560524005E+03   -0.11856E+03   -0.34718E+00  1845   0.372E+01    0.269E+00
DAV:   2    -0.118696924077E+03   -0.13640E+00   -0.13373E+00  1590   0.398E+00    0.226E+00
DAV:   3    -0.118691363519E+03    0.55606E-02   -0.73102E-02  2250   0.147E+00    0.157E+00
DAV:   4    -0.118684227020E+03    0.71365E-02   -0.82944E-03  1680   0.559E-01    0.113E+00
DAV:   5    -0.118680797696E+03    0.34293E-02   -0.30785E-03  1365   0.298E-01    0.823E-01
DAV:   6    -0.118679059483E+03    0.17382E-02   -0.11266E-03   900   0.196E-01    0.603E-01
DAV:   7    -0.118678188432E+03    0.87105E-03   -0.12142E-03   990   0.165E-01    0.441E-01
DAV:   8    -0.118677762300E+03    0.42613E-03   -0.52684E-04   855   0.155E-01    0.324E-01
DAV:   9    -0.118677552455E+03    0.20985E-03   -0.46049E-04   780   0.144E-01
   1 F= -.11867755E+03 E0= -.11867755E+03  d E =-.281135E-20
```

These are its levels at every point that was run.

```
 k-point     1 :       0.0000    0.0000    0.0000
  band No.  band energies     occupation
    123      -1.4881      2.00000
    124      -1.4851      2.00000
    125       4.4459      0.00000
    126       4.4580      0.00000
 k-point     2 :       0.5000    0.0000    0.0000
  band No.  band energies     occupation
    123      -1.4854      2.00000
    124      -1.4662      2.00000
    125       3.9878      0.00000
    126       4.1168      0.00000
 k-point     3 :       0.0000    0.5000    0.0000
  band No.  band energies     occupation
    123      -1.4228      2.00000
    124      -1.4228      2.00000
    125       4.4450      0.00000
    126       4.4450      0.00000
 k-point     4 :       0.5000    0.5000    0.0000
  band No.  band energies     occupation
    123      -1.4732      2.00000
    124      -1.4732      2.00000
    125       4.1396      0.00000
    126       4.1396      0.00000
```

The valence top lies at (0, 0.5, 0) and the conduction bottom at (0.5, 0, 0), so the gap is 3.9878 − (-1.4228) = 5.411 eV. Among these points the least direct gap is 5.454 eV, at (0.5, 0, 0). At the same settings the hybrid thus changes the gap by +0.757 eV. Those settings, with no rVV10, a lower cutoff and fewer points, take the gap from r²SCAN+rVV10's 4.629 to 4.654 eV, which no error bar here covers. Against the gap of the spectrum's own bands, HSE06's lies 5.4106 − 4.6287 = 0.7819 eV higher. Moving all their empty levels up by that puts their least direct gap at 4.668 + 0.782 = 5.45 eV.

For an error bar both were run again on a 2×1×1 mesh. First r²SCAN, then HSE06:

```
 k-point     3 :       0.0000   -0.5000    0.0000
  band No.  band energies     occupation
    123      -0.9609      2.00000
    124      -0.9609      2.00000
    125       4.1126      0.00000
    126       4.1126      0.00000
 k-point     2 :       0.5000    0.0000    0.0000
  band No.  band energies     occupation
    123      -1.0191      2.00000
    124      -0.9989      2.00000
    125       3.6947      0.00000
    126       3.8122      0.00000
```

```
 k-point     3 :       0.0000   -0.5000    0.0000
  band No.  band energies     occupation
    123      -1.4080      1.99999
    124      -1.4080      1.99999
    125       4.4501      0.00000
    126       4.4501      0.00000
 k-point     2 :       0.5000    0.0000    0.0000
  band No.  band energies     occupation
    123      -1.4830      2.00000
    124      -1.4642      2.00000
    125       4.0007      0.00000
    126       4.1301      0.00000
```

Here the gaps are 3.6947 − (-0.9609) = 4.656 eV and 4.0007 − (-1.4080) = 5.409 eV, so the hybrid's change is +0.753 eV. HSE06's gaps on the two meshes differ by |5.4106 − 5.4087| = 0.0019 eV.

Heavy atoms' orbitals make up part of the band edges, so r²SCAN was also run with spinors and spin–orbit coupling, self-consistently on a 2×2×1 mesh with the band edges' own points added. Without the coupling it gave edges that are already printed above. These are the edges with it, where each level holds one electron.

```
 k-point     1 :       0.0000    0.0000    0.0000
  band No.  band energies     occupation
    245      -0.9683      1.00000
    246      -0.9683      1.00000
    247      -0.8918      1.00000
    248      -0.8918      1.00000
    249       4.0642      0.00000
    250       4.0642      0.00000
    251       4.0797      0.00000
    252       4.0797      0.00000
 k-point     2 :       0.5000    0.0000    0.0000
  band No.  band energies     occupation
    245      -0.9733      1.00000
    246      -0.9733      1.00000
    247      -0.9337      1.00000
    248      -0.9337      1.00000
    249       3.6661      0.00000
    250       3.6661      0.00000
    251       3.7792      0.00000
    252       3.7792      0.00000
```

The gap goes from 3.6871 − (-0.9666) = 4.654 eV to 3.6661 − (-0.8918) = 4.558 eV, a change of -0.096 eV. Added to HSE06's gap, that gives 5.31 eV. The spectrum below leaves the coupling out.

#### Which transitions are allowed

A transition's oscillator strength along an axis is f = ΔE |r|² / (ħ²/2m), with r the dipole between its two states, read from VASP's file WAVEDER. It is added up over degenerate levels, for one spin. ħ²/2m is 3.810 eV Å². Here and below, physical constants are CODATA's. V1 is the highest filled band and C1 the lowest empty one. Here a transition counts as allowed if f reaches 0.05 along some axis, as forbidden if it stays under 0.001, and as weak in between. These are the lowest at the points of the further run, among those from at most the 11 highest filled bands to at most the 7 lowest empty ones, with r²SCAN+rVV10's own energies.

At (0.4, 0, 0):

| ΔE (eV) | From | To | r² along x, y, z (Å²) | f along x | f along y | f along z | Kind |
| --- | --- | --- | --- | --- | --- | --- | --- |
| 4.706 | V1 (Br p 97%) | C1 (Lu d 79%) | 0.0000, 0.0090, 0.0000 | 0.0000 | 0.0111 | 0.0000 | weak |
| 4.721 | V2 (Br p 98%) | C1 (Lu d 79%) | 0.0250, 0.0000, 0.0012 | 0.0310 | 0.0000 | 0.0015 | weak |
| 4.815 | V1 (Br p 97%) | C2 (Lu d 79% and Br p 12%) | 0.0009, 0.0000, 0.0089 | 0.0012 | 0.0000 | 0.0112 | weak |
| 4.830 | V2 (Br p 98%) | C2 (Lu d 79% and Br p 12%) | 0.0000, 0.0000, 0.0000 | 0.0000 | 0.0000 | 0.0000 | forbidden |
| 4.833 | V1 (Br p 97%) | C3 (Lu d 78% and Br p 11%) | 0.0000, 0.0650, 0.0000 | 0.0000 | 0.0825 | 0.0000 | allowed |
| 4.834 | V3 (Br p 97%) | C1 (Lu d 79%) | 0.0221, 0.0000, 0.0092 | 0.0281 | 0.0000 | 0.0116 | weak |
| 4.849 | V2 (Br p 98%) | C3 (Lu d 78% and Br p 11%) | 0.0121, 0.0000, 0.0001 | 0.0154 | 0.0000 | 0.0001 | weak |
| 4.852 | V4 (Br p 97%) | C1 (Lu d 79%) | 0.0000, 0.0064, 0.0000 | 0.0000 | 0.0081 | 0.0000 | weak |
| 4.865 | V5 (Br p 97%) | C1 (Lu d 79%) | 0.0065, 0.0000, 0.0093 | 0.0083 | 0.0000 | 0.0118 | weak |
| 4.943 | V3 (Br p 97%) | C2 (Lu d 79% and Br p 12%) | 0.0000, 0.0053, 0.0000 | 0.0000 | 0.0069 | 0.0000 | weak |
| 4.946 | V1 (Br p 97%) | C4 (Lu d 79% and Br p 12%) | 0.0046, 0.0000, 0.0155 | 0.0060 | 0.0000 | 0.0201 | weak |
| 4.961 | V2 (Br p 98%) | C4 (Lu d 79% and Br p 12%) | 0.0000, 0.0009, 0.0000 | 0.0000 | 0.0012 | 0.0000 | weak |

At (0, -0.5, 0):

| ΔE (eV) | From | To | r² along x, y, z (Å²) | f along x | f along y | f along z | Kind |
| --- | --- | --- | --- | --- | --- | --- | --- |
| 5.056 | V1+2 (Br p 97%) | C1+2 (Lu d 82%) | 0.1081, 0.0033, 0.2376 | 0.1435 | 0.0043 | 0.3153 | allowed |
| 5.134 | V1+2 (Br p 97%) | C3+4 (Lu d 83%) | 0.0032, 0.0086, 0.0385 | 0.0043 | 0.0116 | 0.0519 | allowed |
| 5.199 | V1+2 (Br p 97%) | C5+6 (Lu d 78% and Br p 13%) | 0.0343, 0.0074, 0.0195 | 0.0467 | 0.0101 | 0.0266 | weak |
| 5.201 | V3+4 (Br p 96%) | C1+2 (Lu d 82%) | 0.1087, 0.0129, 0.0053 | 0.1484 | 0.0176 | 0.0072 | allowed |
| 5.279 | V3+4 (Br p 96%) | C3+4 (Lu d 83%) | 0.0977, 0.0019, 0.0815 | 0.1354 | 0.0026 | 0.1129 | allowed |
| 5.344 | V3+4 (Br p 96%) | C5+6 (Lu d 78% and Br p 13%) | 0.0027, 0.1274, 0.1233 | 0.0038 | 0.1787 | 0.1730 | allowed |
| 5.348 | V5+6 (Br p 95%) | C1+2 (Lu d 82%) | 0.0050, 0.0422, 0.0325 | 0.0071 | 0.0592 | 0.0456 | allowed |
| 5.425 | V5+6 (Br p 95%) | C3+4 (Lu d 83%) | 0.0112, 0.0003, 0.0053 | 0.0160 | 0.0005 | 0.0075 | weak |
| 5.454 | V7+8 (Br p 96%) | C1+2 (Lu d 82%) | 0.6386, 0.0111, 0.0247 | 0.9141 | 0.0159 | 0.0354 | allowed |
| 5.490 | V5+6 (Br p 95%) | C5+6 (Lu d 78% and Br p 13%) | 0.0111, 0.0934, 0.0688 | 0.0160 | 0.1345 | 0.0991 | allowed |
| 5.531 | V7+8 (Br p 96%) | C3+4 (Lu d 83%) | 0.1283, 0.0385, 0.0913 | 0.1862 | 0.0559 | 0.1325 | allowed |
| 5.534 | V9+10 (Br p 93%) | C1+2 (Lu d 82%) | 0.3299, 0.1677, 0.0425 | 0.4791 | 0.2436 | 0.0617 | allowed |

At (0.5, 0, 0):

| ΔE (eV) | From | To | r² along x, y, z (Å²) | f along x | f along y | f along z | Kind |
| --- | --- | --- | --- | --- | --- | --- | --- |
| 4.668 | V1 (Br p 97%) | C1 (Lu d 78%) | 0.0000, 0.0000, 0.0000 | 0.0000 | 0.0000 | 0.0000 | forbidden |
| 4.688 | V2 (Br p 98%) | C1 (Lu d 78%) | 0.0103, 0.0000, 0.0061 | 0.0126 | 0.0000 | 0.0075 | weak |
| 4.787 | V3 (Br p 97%) | C1 (Lu d 78%) | 0.0000, 0.0000, 0.0000 | 0.0000 | 0.0000 | 0.0000 | forbidden |
| 4.788 | V1 (Br p 97%) | C2 (Lu d 79% and Br p 12%) | 0.0000, 0.0000, 0.0000 | 0.0000 | 0.0000 | 0.0000 | forbidden |
| 4.807 | V1 (Br p 97%) | C3 (Lu d 78% and Br p 11%) | 0.0000, 0.0696, 0.0000 | 0.0000 | 0.0879 | 0.0000 | allowed |
| 4.807 | V4 (Br p 97%) | C1 (Lu d 78%) | 0.0000, 0.0089, 0.0000 | 0.0000 | 0.0112 | 0.0000 | weak |
| 4.808 | V2 (Br p 98%) | C2 (Lu d 79% and Br p 12%) | 0.0000, 0.0017, 0.0000 | 0.0000 | 0.0021 | 0.0000 | weak |
| 4.827 | V2 (Br p 98%) | C3 (Lu d 78% and Br p 11%) | 0.0000, 0.0000, 0.0000 | 0.0000 | 0.0000 | 0.0000 | forbidden |
| 4.827 | V5 (Br p 97%) | C1 (Lu d 78%) | 0.0000, 0.0000, 0.0000 | 0.0000 | 0.0000 | 0.0000 | forbidden |
| 4.907 | V3 (Br p 97%) | C2 (Lu d 79% and Br p 12%) | 0.0000, 0.0000, 0.0000 | 0.0000 | 0.0000 | 0.0000 | forbidden |
| 4.916 | V1 (Br p 97%) | C4 (Lu d 79% and Br p 12%) | 0.0041, 0.0000, 0.0091 | 0.0053 | 0.0000 | 0.0118 | weak |
| 4.925 | V3 (Br p 97%) | C3 (Lu d 78% and Br p 11%) | 0.0006, 0.0000, 0.0003 | 0.0008 | 0.0000 | 0.0003 | forbidden |

At Γ:

| ΔE (eV) | From | To | r² along x, y, z (Å²) | f along x | f along y | f along z | Kind |
| --- | --- | --- | --- | --- | --- | --- | --- |
| 5.121 | V1 (Br p 96%) | C1 (Lu d 82%) | 0.0000, 0.0000, 0.0000 | 0.0000 | 0.0000 | 0.0000 | forbidden |
| 5.128 | V2 (Br p 95%) | C1 (Lu d 82%) | 0.0000, 0.0000, 0.0000 | 0.0000 | 0.0000 | 0.0000 | forbidden |
| 5.148 | V1 (Br p 96%) | C2 (Lu d 83%) | 0.0000, 0.0004, 0.0000 | 0.0000 | 0.0006 | 0.0000 | forbidden |
| 5.155 | V2 (Br p 95%) | C2 (Lu d 83%) | 0.3657, 0.0000, 0.0384 | 0.4948 | 0.0000 | 0.0520 | allowed |
| 5.168 | V1 (Br p 96%) | C3 (Lu d 81% and Br p 11%) | 0.0578, 0.0000, 0.0167 | 0.0784 | 0.0000 | 0.0227 | allowed |
| 5.175 | V2 (Br p 95%) | C3 (Lu d 81% and Br p 11%) | 0.0000, 0.1722, 0.0000 | 0.0000 | 0.2338 | 0.0000 | allowed |
| 5.183 | V3 (Br p 97%) | C1 (Lu d 82%) | 0.0481, 0.0000, 0.0914 | 0.0654 | 0.0000 | 0.1243 | allowed |
| 5.198 | V1 (Br p 96%) | C4 (Lu d 81% and Br p 11%) | 0.0000, 0.0000, 0.0000 | 0.0000 | 0.0000 | 0.0000 | forbidden |
| 5.202 | V1 (Br p 96%) | C5 (Lu d 82%) | 0.0737, 0.0000, 0.0110 | 0.1006 | 0.0000 | 0.0151 | allowed |
| 5.205 | V2 (Br p 95%) | C4 (Lu d 81% and Br p 11%) | 0.0000, 0.0000, 0.0000 | 0.0000 | 0.0000 | 0.0000 | forbidden |
| 5.209 | V2 (Br p 95%) | C5 (Lu d 82%) | 0.0000, 0.0123, 0.0000 | 0.0000 | 0.0168 | 0.0000 | weak |
| 5.210 | V3 (Br p 97%) | C2 (Lu d 83%) | 0.0000, 0.0000, 0.0000 | 0.0000 | 0.0000 | 0.0000 | forbidden |

The lowest transition, at (0.5, 0, 0), goes from Br p 97% to Lu d 78%. It is forbidden. The lowest allowed one at the points listed lies 0.139 eV higher, at (0.5, 0, 0).

#### The spectrum

These are rows of VASP's imaginary part, every 0.1 eV and then every 0.5, on the 5×4×2 mesh, from just under the gap, before any shift.

```
  frequency dependent IMAGINARY DIELECTRIC FUNCTION (independent particle, no local field effects) density-density
     E(ev)      X         Y         Z        XY        YZ        ZX
    4.400000    0.000000    0.000000    0.000000    0.000000    0.000000    0.000000
    4.500000    0.000000    0.000000    0.000000    0.000000    0.000000    0.000000
    4.600000    0.000000    0.000000    0.000000    0.000000    0.000000    0.000000
    4.700000    0.000000    0.000000    0.000000    0.000000    0.000000    0.000000
    4.800000    0.087764    0.016672    0.045077    0.000000    0.000000   -0.007668
    4.900000    0.323391    0.222643    0.377620    0.000000    0.000000   -0.002249
    5.000000    0.693586    0.518750    0.953198    0.000000    0.000000    0.173378
    5.100000    1.341055    0.772363    1.770163    0.000000    0.000000    0.668357
    5.200000    1.331245    1.011881    1.614525    0.000000    0.000000    0.774546
    5.300000    2.011154    1.493260    2.380597    0.000000    0.000000    1.103064
    5.400000    3.119251    2.910234    2.329918    0.000000    0.000000    0.967821
    5.500000    3.441942    2.952995    2.074354    0.000000    0.000000    0.624237
    5.600000    3.635496    3.624851    2.491424    0.000000    0.000000    0.359006
    5.700000    4.353369    3.438229    3.487632    0.000000    0.000000    0.185184
    5.800000    5.059726    5.428284    4.398511    0.000000    0.000000    0.481364
    5.900000    4.441470    4.282381    6.203936    0.000000    0.000000   -0.032074
    6.000000    3.405823    4.746329    4.115820    0.000000    0.000000    0.215902
    6.100000    2.783676    4.344686    4.816675    0.000000    0.000000    0.692130
    6.200000    2.459035    4.022892    4.046973    0.000000    0.000000    1.043505
    6.300000    2.582429    3.343488    2.819199    0.000000    0.000000    0.332643
    6.400000    2.499499    2.621531    2.375194    0.000000    0.000000   -0.148404
    6.500000    2.326104    2.539763    2.079194    0.000000    0.000000   -0.474348
    6.600000    2.268719    2.484282    2.168688    0.000000    0.000000   -0.458721
    6.700000    2.099012    2.215735    1.991053    0.000000    0.000000   -0.373226
    6.800000    2.564109    2.228313    2.190953    0.000000    0.000000   -0.614153
    6.900000    2.771825    3.032209    2.643246    0.000000    0.000000   -0.385436
    7.000000    2.661179    2.368560    2.735473    0.000000    0.000000   -0.053577
    7.100000    2.946878    2.824973    2.688233    0.000000    0.000000   -0.373527
    7.200000    3.056517    3.162898    2.416291    0.000000    0.000000   -0.344593
    7.300000    3.797570    2.815023    2.736293    0.000000    0.000000    0.065219
    7.400000    3.699451    3.207011    2.860074    0.000000    0.000000    0.134823
    7.500000    3.867009    2.656909    2.699978    0.000000    0.000000    0.138204
    7.600000    4.468132    2.982455    2.807016    0.000000    0.000000    0.085768
    7.700000    3.808677    4.152459    3.344737    0.000000    0.000000    0.118319
    7.800000    4.131552    3.802338    3.661609    0.000000    0.000000    0.342996
    7.900000    4.224625    3.831235    3.687723    0.000000    0.000000    0.228944
    8.000000    3.501534    3.936619    3.869641    0.000000    0.000000   -0.028459
    8.100000    3.887503    4.077718    3.888031    0.000000    0.000000   -0.036940
    8.200000    4.242173    4.602083    4.322266    0.000000    0.000000    0.155809
    8.300000    4.646281    5.186906    4.334656    0.000000    0.000000    0.045053
    8.400000    4.913503    5.080916    4.768686    0.000000    0.000000   -0.137490
    8.500000    5.029605    4.841437    5.132329    0.000000    0.000000   -0.021646
    8.600000    4.689129    5.218066    5.315661    0.000000    0.000000   -0.180339
    8.700000    5.245671    4.461435    5.699851    0.000000    0.000000   -0.080465
    8.800000    4.576610    4.139191    5.049574    0.000000    0.000000   -0.272678
    8.900000    4.191374    4.240721    4.963309    0.000000    0.000000    0.407628
    9.000000    3.951742    4.103095    4.440537    0.000000    0.000000   -0.068123
    9.100000    4.410339    4.925852    4.543693    0.000000    0.000000   -0.465740
    9.200000    3.939531    4.868031    4.421242    0.000000    0.000000   -0.110319
    9.300000    4.104136    4.728994    4.298652    0.000000    0.000000   -0.228155
    9.400000    3.630496    4.195277    3.743842    0.000000    0.000000    0.048947
    9.500000    3.659692    3.766492    4.650367    0.000000    0.000000   -0.212674
    9.600000    3.075118    3.737462    4.235032    0.000000    0.000000   -0.025578
    9.700000    3.480134    4.171082    4.241376    0.000000    0.000000   -0.240221
    9.800000    3.109930    3.266617    3.677375    0.000000    0.000000   -0.140933
    9.900000    3.338628    3.293127    3.509455    0.000000    0.000000   -0.257933
   10.000000    2.985277    3.678816    3.600015    0.000000    0.000000    0.093572
   10.100000    3.089555    3.483301    3.478461    0.000000    0.000000   -0.056092
   10.200000    3.057788    3.415040    3.436073    0.000000    0.000000    0.084346
   10.300000    3.129055    3.019991    3.210329    0.000000    0.000000    0.016163
   10.400000    2.806546    2.740752    3.207478    0.000000    0.000000    0.021893
   10.500000    2.771149    2.488298    2.744940    0.000000    0.000000    0.008251
   10.600000    2.564245    2.369706    2.623825    0.000000    0.000000    0.016118
   10.700000    2.765169    2.123156    2.619060    0.000000    0.000000   -0.140390
   10.800000    2.704227    2.379681    2.502421    0.000000    0.000000   -0.009658
   10.900000    2.456023    2.091698    2.436923    0.000000    0.000000   -0.011117
   11.000000    2.186990    2.053528    2.309197    0.000000    0.000000   -0.004768
   11.100000    2.503400    2.090151    2.492316    0.000000    0.000000    0.095208
   11.200000    2.305968    2.233555    2.382520    0.000000    0.000000    0.099057
   11.300000    2.228037    2.126577    2.152360    0.000000    0.000000    0.143921
   11.400000    2.440308    2.297256    2.464674    0.000000    0.000000    0.026451
   11.500000    2.302061    2.229956    2.432206    0.000000    0.000000   -0.033561
   11.600000    2.295249    2.102589    2.292893    0.000000    0.000000    0.023532
   11.700000    2.296191    2.038526    2.049302    0.000000    0.000000    0.137640
   11.800000    2.088179    2.098294    2.103987    0.000000    0.000000    0.084037
   11.900000    2.226224    2.318649    2.034110    0.000000    0.000000    0.131321
   12.000000    2.067730    2.388340    2.084448    0.000000    0.000000    0.128306
   12.100000    1.890010    2.113204    1.852638    0.000000    0.000000    0.011921
   12.200000    2.101053    1.962506    1.915763    0.000000    0.000000   -0.070813
   12.300000    1.961093    2.013118    2.183590    0.000000    0.000000   -0.051176
   12.400000    1.709633    1.877544    1.920082    0.000000    0.000000   -0.023508
   12.500000    1.836304    1.878196    1.882463    0.000000    0.000000   -0.092741
   12.600000    1.891096    1.954495    1.796869    0.000000    0.000000    0.077110
   12.700000    1.854272    1.888519    1.690417    0.000000    0.000000   -0.017703
   12.800000    1.624255    1.959932    1.692797    0.000000    0.000000   -0.081944
   12.900000    1.859319    1.958837    1.960386    0.000000    0.000000   -0.086737
   13.000000    1.736825    2.040845    1.707693    0.000000    0.000000   -0.175319
   13.100000    1.531518    1.689269    1.466453    0.000000    0.000000    0.010513
   13.200000    1.718948    1.636524    1.512691    0.000000    0.000000   -0.035699
   13.300000    1.866170    1.702980    1.809103    0.000000    0.000000   -0.044184
   13.400000    1.732632    1.755305    1.767922    0.000000    0.000000   -0.095256
   13.500000    1.600534    1.574370    1.473658    0.000000    0.000000   -0.045452
   13.600000    1.561102    1.495863    1.467305    0.000000    0.000000   -0.021598
   13.700000    1.428613    1.506015    1.448244    0.000000    0.000000    0.023338
   13.800000    1.392213    1.591400    1.484575    0.000000    0.000000    0.017692
   13.900000    1.430721    1.744332    1.532150    0.000000    0.000000   -0.008455
   14.000000    1.424826    1.466334    1.265261    0.000000    0.000000    0.053334
   14.100000    1.363286    1.634247    1.321445    0.000000    0.000000   -0.035436
   14.200000    1.503320    1.682440    1.461013    0.000000    0.000000    0.063014
   14.300000    1.378830    1.338789    1.406910    0.000000    0.000000    0.060832
   14.400000    1.298883    1.334846    1.231002    0.000000    0.000000    0.112243
   14.500000    1.570841    1.245411    1.221699    0.000000    0.000000    0.099077
   14.600000    1.403503    1.297890    1.371969    0.000000    0.000000    0.055429
   15.000000    1.093912    1.092202    1.167702    0.000000    0.000000    0.043486
   15.500000    1.238374    1.062651    1.146718    0.000000    0.000000    0.050557
   16.000000    0.969147    0.841992    0.947566    0.000000    0.000000   -0.026725
   16.500000    0.918085    0.817472    0.915246    0.000000    0.000000   -0.052611
   17.000000    0.865278    0.838432    0.876502    0.000000    0.000000   -0.068818
   17.500000    0.670196    0.824074    0.733049    0.000000    0.000000    0.006644
   18.000000    0.663662    0.726156    0.635001    0.000000    0.000000   -0.037190
   18.500000    0.621420    0.669687    0.652927    0.000000    0.000000    0.019266
   19.000000    0.651294    0.636192    0.610388    0.000000    0.000000    0.029833
   19.500000    0.821350    0.726110    0.792523    0.000000    0.000000    0.019098
   20.000000    0.678646    0.706398    0.635862    0.000000    0.000000    0.045468
   20.500000    0.839130    0.667902    0.644278    0.000000    0.000000    0.052415
   21.000000    0.811013    0.814731    0.733137    0.000000    0.000000    0.168205
   21.500000    0.926943    0.901624    0.844858    0.000000    0.000000    0.037680
   22.000000    0.861330    0.769538    0.939392    0.000000    0.000000   -0.060357
   22.500000    0.499501    0.510437    0.644971    0.000000    0.000000   -0.060833
   23.000000    0.496396    0.525366    0.543311    0.000000    0.000000   -0.025286
   23.500000    0.328525    0.372221    0.394547    0.000000    0.000000   -0.016427
   24.000000    0.312439    0.337857    0.410388    0.000000    0.000000    0.006505
```

Every transition under 30 eV was moved up by the 0.782 eV that brings the gap to HSE06's, with its dipole kept, and ε₁ was found again. That takes the mean static permittivity from 3.34 to 3.15, with principal values from 3.11 to 3.19.

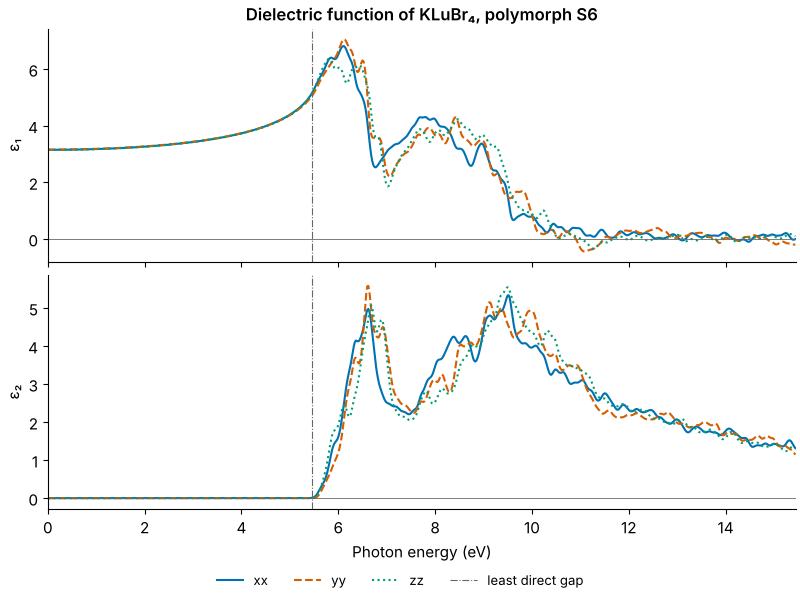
The real (top) and imaginary (bottom) diagonal parts of the dielectric tensor from independent transitions in r²SCAN+rVV10, moved up by 0.78 eV to HSE06's gap, smoothed by 0.05 eV.

The table gives the tensor that results, in the axes above, each value as a mean over 0.02 eV. The complex index is n + ik = √ε, the absorption coefficient is α = 4πk/λ, and the reflectance face on is |(√ε − 1)/(√ε + 1)|². In the table n, k and α are those of the mean of the tensor's diagonal, and R is the mean over its three principal polarisations.

| Energy (eV) | ε₁ xx | ε₁ yy | ε₁ zz | ε₁ xz | ε₂ xx | ε₂ yy | ε₂ zz | ε₂ xz | n | k | α (1/µm) | R (%) |
| --- | --- | --- | --- | --- | --- | --- | --- | --- | --- | --- | --- | --- |
| 0.0 | 3.15 | 3.16 | 3.15 | 0.04 | 0.00 | 0.00 | 0.00 | 0.00 | 1.775 | 0.000 | 0.00 | 7.8 |
| 0.5 | 3.15 | 3.16 | 3.15 | 0.04 | 0.00 | 0.00 | 0.00 | 0.00 | 1.777 | 0.000 | 0.00 | 7.8 |
| 1.0 | 3.17 | 3.18 | 3.17 | 0.04 | 0.00 | 0.00 | 0.00 | 0.00 | 1.782 | 0.000 | 0.00 | 7.9 |
| 1.5 | 3.21 | 3.22 | 3.21 | 0.04 | 0.00 | 0.00 | 0.00 | 0.00 | 1.792 | 0.000 | 0.00 | 8.0 |
| 2.0 | 3.26 | 3.27 | 3.26 | 0.05 | 0.00 | 0.00 | 0.00 | 0.00 | 1.806 | 0.000 | 0.00 | 8.3 |
| 2.5 | 3.33 | 3.34 | 3.33 | 0.05 | 0.00 | 0.00 | 0.00 | 0.00 | 1.825 | 0.000 | 0.00 | 8.5 |
| 3.0 | 3.43 | 3.43 | 3.42 | 0.06 | 0.00 | 0.00 | 0.00 | 0.00 | 1.851 | 0.000 | 0.00 | 8.9 |
| 3.5 | 3.55 | 3.56 | 3.55 | 0.07 | 0.00 | 0.00 | 0.00 | 0.00 | 1.885 | 0.000 | 0.00 | 9.4 |
| 4.0 | 3.73 | 3.74 | 3.72 | 0.08 | 0.00 | 0.00 | 0.00 | 0.00 | 1.931 | 0.000 | 0.00 | 10.1 |
| 4.5 | 3.98 | 3.98 | 3.98 | 0.11 | 0.00 | 0.00 | 0.00 | 0.00 | 1.995 | 0.000 | 0.00 | 11.0 |
| 4.6 | 4.05 | 4.05 | 4.04 | 0.11 | 0.00 | 0.00 | 0.00 | 0.00 | 2.011 | 0.000 | 0.00 | 11.3 |
| 4.7 | 4.12 | 4.12 | 4.11 | 0.12 | 0.00 | 0.00 | 0.00 | 0.00 | 2.029 | 0.000 | 0.00 | 11.5 |
| 4.8 | 4.20 | 4.19 | 4.19 | 0.13 | 0.00 | 0.00 | 0.00 | 0.00 | 2.048 | 0.000 | 0.00 | 11.8 |
| 4.9 | 4.29 | 4.28 | 4.28 | 0.14 | 0.00 | 0.00 | 0.00 | 0.00 | 2.069 | 0.000 | 0.00 | 12.1 |
| 5.0 | 4.39 | 4.37 | 4.38 | 0.15 | 0.00 | 0.00 | 0.00 | 0.00 | 2.093 | 0.000 | 0.00 | 12.5 |
| 5.1 | 4.50 | 4.48 | 4.49 | 0.17 | 0.00 | 0.00 | 0.00 | 0.00 | 2.119 | 0.000 | 0.00 | 12.9 |
| 5.2 | 4.63 | 4.60 | 4.62 | 0.19 | 0.00 | 0.00 | 0.00 | 0.00 | 2.149 | 0.000 | 0.00 | 13.3 |
| 5.3 | 4.79 | 4.75 | 4.78 | 0.21 | 0.00 | 0.00 | 0.00 | 0.00 | 2.185 | 0.000 | 0.00 | 13.8 |
| 5.4 | 4.99 | 4.92 | 4.98 | 0.25 | 0.00 | 0.00 | 0.00 | 0.00 | 2.229 | 0.000 | 0.00 | 14.5 |
| 5.5 | 5.28 | 5.16 | 5.26 | 0.29 | 0.01 | 0.00 | 0.00 | 0.00 | 2.288 | 0.001 | 0.05 | 15.3 |
| 5.6 | 5.71 | 5.52 | 5.74 | 0.37 | 0.19 | 0.03 | 0.11 | -0.01 | 2.378 | 0.023 | 1.30 | 16.6 |
| 5.7 | 5.95 | 5.85 | 6.18 | 0.51 | 0.38 | 0.29 | 0.55 | -0.01 | 2.449 | 0.083 | 4.82 | 17.7 |
| 5.8 | 6.38 | 6.07 | 6.45 | 0.86 | 0.77 | 0.57 | 1.09 | 0.28 | 2.515 | 0.161 | 9.46 | 18.7 |
| 5.9 | 6.39 | 6.38 | 6.05 | 0.57 | 1.45 | 0.87 | 1.83 | 0.69 | 2.520 | 0.274 | 16.41 | 19.2 |
| 6.0 | 6.55 | 6.63 | 6.17 | 0.53 | 1.49 | 1.10 | 1.81 | 0.92 | 2.556 | 0.287 | 17.46 | 19.7 |
| 6.1 | 6.98 | 7.28 | 5.98 | 0.06 | 2.30 | 1.74 | 2.59 | 1.11 | 2.631 | 0.420 | 25.97 | 21.4 |
| 6.2 | 6.57 | 6.76 | 5.21 | -0.49 | 3.38 | 3.26 | 1.94 | 0.81 | 2.549 | 0.562 | 35.29 | 21.0 |
| 6.3 | 6.42 | 7.00 | 6.29 | -0.41 | 3.59 | 3.38 | 2.76 | 0.88 | 2.636 | 0.615 | 39.29 | 22.6 |
| 6.4 | 5.17 | 5.57 | 6.30 | -0.66 | 3.70 | 3.34 | 2.90 | 0.26 | 2.476 | 0.669 | 43.40 | 21.1 |
| 6.5 | 4.82 | 6.66 | 6.16 | 0.06 | 4.13 | 3.83 | 3.83 | 0.29 | 2.545 | 0.772 | 50.85 | 22.8 |
| 6.6 | 4.38 | 5.39 | 5.29 | -0.55 | 5.34 | 6.48 | 4.30 | 0.57 | 2.488 | 1.080 | 72.26 | 25.5 |
| 6.7 | 2.62 | 3.51 | 3.58 | -0.39 | 4.43 | 4.27 | 5.73 | -0.09 | 2.125 | 1.132 | 76.86 | 23.0 |
| 6.8 | 2.54 | 3.31 | 3.83 | 0.10 | 3.20 | 4.19 | 4.05 | 0.14 | 2.027 | 0.941 | 64.84 | 19.3 |
| 6.9 | 2.90 | 3.75 | 3.14 | 0.12 | 2.95 | 4.87 | 5.18 | 0.91 | 2.084 | 1.040 | 72.71 | 21.0 |
| 7.0 | 3.13 | 2.23 | 1.59 | -0.90 | 2.52 | 4.08 | 3.74 | 0.94 | 1.798 | 0.957 | 67.92 | 19.1 |
| 7.1 | 3.15 | 2.02 | 1.98 | -1.09 | 2.36 | 3.02 | 2.42 | 0.13 | 1.720 | 0.756 | 54.38 | 14.8 |
| 7.2 | 3.37 | 2.70 | 2.61 | -0.84 | 2.50 | 2.78 | 2.32 | -0.17 | 1.835 | 0.689 | 50.31 | 14.0 |
| 7.3 | 3.44 | 2.85 | 2.97 | -0.59 | 2.23 | 2.42 | 2.08 | -0.43 | 1.857 | 0.604 | 44.68 | 12.8 |
| 7.4 | 3.54 | 3.06 | 3.08 | -0.38 | 2.20 | 2.49 | 2.09 | -0.42 | 1.892 | 0.598 | 44.83 | 13.2 |
| 7.5 | 3.91 | 3.23 | 3.44 | -0.22 | 2.14 | 2.26 | 2.00 | -0.31 | 1.955 | 0.545 | 41.46 | 13.4 |
| 7.6 | 3.83 | 3.48 | 3.63 | 0.00 | 2.37 | 2.12 | 2.12 | -0.46 | 1.989 | 0.554 | 42.67 | 13.9 |
| 7.7 | 4.40 | 3.44 | 3.88 | -0.08 | 3.02 | 2.66 | 2.71 | -0.43 | 2.087 | 0.670 | 52.29 | 16.3 |
| 7.8 | 4.60 | 3.95 | 3.81 | -0.13 | 2.88 | 2.50 | 2.95 | -0.01 | 2.132 | 0.651 | 51.48 | 16.7 |
| 7.9 | 4.26 | 4.02 | 3.30 | 0.11 | 3.13 | 3.00 | 2.53 | -0.30 | 2.083 | 0.693 | 55.45 | 16.5 |
| 8.0 | 4.52 | 3.58 | 3.83 | 0.39 | 3.70 | 3.46 | 2.70 | -0.28 | 2.138 | 0.769 | 62.39 | 18.1 |
| 8.1 | 3.85 | 4.10 | 3.97 | 0.44 | 3.60 | 3.36 | 2.97 | 0.25 | 2.138 | 0.774 | 63.53 | 18.1 |
| 8.2 | 4.00 | 3.22 | 3.56 | 0.05 | 3.73 | 3.08 | 2.80 | 0.09 | 2.050 | 0.781 | 64.90 | 17.2 |
| 8.3 | 3.87 | 3.74 | 3.87 | -0.11 | 4.11 | 2.72 | 2.80 | 0.13 | 2.100 | 0.765 | 64.34 | 17.6 |
| 8.4 | 3.25 | 4.44 | 4.11 | 0.18 | 4.59 | 3.24 | 2.99 | 0.33 | 2.153 | 0.837 | 71.27 | 19.3 |
| 8.5 | 3.35 | 3.96 | 4.33 | -0.06 | 4.03 | 4.42 | 3.58 | 0.14 | 2.175 | 0.922 | 79.41 | 20.5 |
| 8.6 | 3.22 | 3.71 | 3.96 | -0.12 | 4.40 | 4.03 | 3.73 | 0.34 | 2.129 | 0.951 | 82.93 | 20.5 |
| 8.7 | 2.60 | 3.62 | 4.08 | -0.44 | 4.10 | 3.95 | 3.83 | 0.11 | 2.082 | 0.951 | 83.82 | 20.2 |
| 8.8 | 2.65 | 3.17 | 3.68 | -0.21 | 3.41 | 3.84 | 3.95 | -0.04 | 2.007 | 0.929 | 82.90 | 19.0 |
| 8.9 | 3.21 | 3.46 | 3.44 | -0.09 | 3.67 | 4.07 | 3.70 | 0.04 | 2.057 | 0.927 | 83.58 | 19.4 |
| 9.0 | 3.50 | 3.45 | 3.72 | -0.34 | 4.55 | 4.61 | 4.40 | 0.03 | 2.157 | 1.047 | 95.51 | 22.1 |
| 9.1 | 2.80 | 2.88 | 3.50 | -0.35 | 4.72 | 5.21 | 4.46 | -0.04 | 2.092 | 1.146 | 105.73 | 23.1 |
| 9.2 | 2.15 | 1.91 | 3.02 | -0.14 | 4.66 | 4.82 | 4.71 | -0.07 | 1.955 | 1.209 | 112.74 | 23.4 |
| 9.3 | 2.44 | 2.43 | 3.33 | -0.31 | 5.02 | 4.91 | 5.24 | -0.09 | 2.060 | 1.228 | 115.72 | 24.3 |
| 9.4 | 2.19 | 1.68 | 2.56 | -0.04 | 4.89 | 5.08 | 5.37 | -0.10 | 1.960 | 1.305 | 124.29 | 25.1 |
| 9.5 | 1.86 | 1.59 | 2.11 | -0.31 | 5.46 | 4.52 | 5.79 | -0.18 | 1.927 | 1.364 | 131.35 | 26.1 |
| 9.6 | 0.53 | 1.40 | 1.42 | 0.10 | 4.46 | 3.98 | 4.93 | -0.28 | 1.690 | 1.319 | 128.34 | 24.7 |
| 9.7 | 0.82 | 1.78 | 1.17 | -0.10 | 4.15 | 4.35 | 4.92 | 0.42 | 1.717 | 1.302 | 127.96 | 24.4 |
| 9.8 | 0.89 | 1.84 | 1.14 | -0.28 | 3.98 | 4.29 | 4.52 | -0.09 | 1.695 | 1.257 | 124.87 | 23.5 |
| 9.9 | 0.61 | 1.45 | 0.83 | 0.05 | 4.11 | 4.97 | 4.28 | -0.32 | 1.661 | 1.340 | 134.42 | 25.2 |
| 10.0 | 0.76 | 0.95 | 0.88 | -0.07 | 3.86 | 4.82 | 4.35 | -0.16 | 1.627 | 1.335 | 135.29 | 25.0 |
| 10.1 | 0.59 | 0.12 | 0.68 | -0.14 | 4.08 | 4.56 | 4.24 | -0.36 | 1.546 | 1.387 | 142.02 | 26.4 |
| 10.2 | 0.58 | 0.22 | 1.08 | -0.02 | 3.83 | 4.23 | 3.93 | -0.01 | 1.529 | 1.308 | 135.21 | 24.6 |
| 10.3 | 0.14 | 0.22 | 0.83 | -0.07 | 3.51 | 3.71 | 4.47 | -0.29 | 1.468 | 1.326 | 138.47 | 25.4 |
| 10.4 | 0.51 | 0.30 | 0.38 | 0.00 | 3.00 | 3.62 | 4.03 | -0.01 | 1.408 | 1.260 | 132.77 | 23.6 |
| 10.5 | 0.39 | -0.02 | -0.06 | 0.15 | 3.47 | 4.06 | 4.20 | -0.11 | 1.417 | 1.380 | 146.87 | 26.8 |
| 10.6 | 0.59 | 0.25 | 0.11 | 0.06 | 3.21 | 3.33 | 3.68 | -0.10 | 1.367 | 1.246 | 133.85 | 23.6 |
| 10.7 | 0.17 | 0.35 | 0.11 | 0.14 | 3.35 | 3.44 | 3.57 | -0.28 | 1.355 | 1.274 | 138.18 | 24.4 |
| 10.8 | 0.38 | 0.04 | 0.18 | 0.17 | 2.83 | 3.54 | 3.49 | 0.15 | 1.322 | 1.244 | 136.17 | 23.7 |
| 10.9 | 0.36 | 0.12 | 0.09 | 0.11 | 3.07 | 3.57 | 3.43 | -0.05 | 1.333 | 1.260 | 139.25 | 24.1 |
| 11.0 | 0.43 | -0.36 | 0.00 | 0.06 | 3.13 | 3.43 | 3.50 | 0.09 | 1.299 | 1.290 | 143.81 | 25.3 |
| 11.1 | 0.05 | -0.45 | -0.02 | -0.01 | 3.06 | 2.97 | 3.22 | -0.06 | 1.213 | 1.270 | 142.86 | 25.6 |
| 11.2 | 0.23 | -0.35 | -0.25 | 0.09 | 2.81 | 2.70 | 3.22 | 0.04 | 1.181 | 1.232 | 139.83 | 24.8 |
| 11.3 | -0.03 | -0.36 | -0.29 | 0.05 | 2.58 | 2.37 | 2.68 | 0.01 | 1.079 | 1.179 | 135.00 | 24.5 |
| 11.4 | 0.29 | -0.23 | -0.19 | 0.01 | 2.53 | 2.31 | 2.58 | 0.01 | 1.102 | 1.121 | 129.50 | 22.5 |
| 11.5 | 0.27 | 0.13 | -0.04 | 0.08 | 2.90 | 2.25 | 2.72 | -0.15 | 1.171 | 1.120 | 130.49 | 21.5 |
| 11.6 | 0.01 | 0.04 | -0.15 | 0.11 | 2.60 | 2.38 | 2.38 | 0.01 | 1.101 | 1.115 | 131.10 | 22.2 |
| 11.7 | 0.03 | 0.10 | 0.03 | 0.07 | 2.46 | 2.15 | 2.47 | -0.02 | 1.099 | 1.074 | 127.40 | 20.9 |
| 11.8 | 0.35 | 0.26 | 0.16 | 0.15 | 2.32 | 2.20 | 2.42 | 0.00 | 1.136 | 1.018 | 121.71 | 18.9 |
| 11.9 | 0.18 | 0.31 | 0.02 | 0.05 | 2.51 | 2.12 | 2.50 | 0.08 | 1.129 | 1.052 | 126.83 | 19.9 |
| 12.0 | 0.12 | 0.24 | -0.04 | 0.10 | 2.27 | 2.23 | 2.39 | 0.13 | 1.097 | 1.048 | 127.44 | 20.2 |
| 12.1 | 0.28 | 0.34 | 0.08 | -0.05 | 2.23 | 2.20 | 2.16 | 0.13 | 1.106 | 0.994 | 121.95 | 18.4 |
| 12.2 | 0.06 | 0.13 | -0.01 | -0.09 | 2.34 | 2.25 | 2.31 | -0.01 | 1.086 | 1.059 | 130.90 | 20.6 |
| 12.3 | 0.16 | 0.13 | -0.05 | 0.05 | 2.27 | 2.14 | 2.40 | -0.05 | 1.084 | 1.047 | 130.54 | 20.3 |
| 12.4 | 0.21 | 0.29 | -0.09 | 0.10 | 2.33 | 2.11 | 2.23 | 0.05 | 1.087 | 1.023 | 128.60 | 19.6 |
| 12.5 | 0.09 | 0.34 | 0.02 | -0.01 | 2.36 | 2.07 | 2.11 | 0.10 | 1.081 | 1.009 | 127.77 | 19.2 |
| 12.6 | 0.03 | 0.41 | 0.04 | -0.05 | 2.03 | 2.09 | 2.15 | 0.06 | 1.062 | 0.984 | 125.67 | 18.7 |
| 12.7 | -0.12 | 0.11 | -0.03 | 0.00 | 2.07 | 2.17 | 1.99 | 0.15 | 1.015 | 1.022 | 131.52 | 20.5 |
| 12.8 | 0.04 | 0.22 | 0.02 | -0.15 | 2.03 | 2.43 | 2.08 | 0.11 | 1.067 | 1.021 | 132.46 | 19.8 |
| 12.9 | 0.25 | 0.10 | 0.18 | -0.14 | 1.94 | 2.14 | 1.93 | 0.00 | 1.045 | 0.958 | 125.23 | 18.1 |
| 13.0 | 0.08 | 0.02 | 0.17 | -0.10 | 2.09 | 1.86 | 1.92 | -0.07 | 1.011 | 0.966 | 127.34 | 18.8 |
| 13.1 | -0.09 | 0.09 | -0.01 | -0.02 | 1.90 | 1.95 | 2.14 | -0.05 | 0.999 | 1.000 | 132.78 | 20.1 |
| 13.2 | 0.02 | 0.11 | -0.14 | -0.11 | 1.67 | 1.86 | 1.84 | -0.06 | 0.945 | 0.947 | 126.74 | 19.3 |
| 13.3 | 0.21 | 0.20 | 0.05 | 0.02 | 1.81 | 1.87 | 1.88 | -0.06 | 1.003 | 0.922 | 124.34 | 17.5 |
| 13.4 | 0.13 | 0.18 | -0.08 | -0.07 | 1.92 | 1.94 | 1.76 | 0.04 | 0.988 | 0.948 | 128.77 | 18.6 |
| 13.5 | 0.03 | 0.28 | 0.08 | -0.07 | 1.78 | 1.93 | 1.71 | -0.02 | 0.985 | 0.917 | 125.41 | 17.7 |
| 13.6 | 0.18 | 0.08 | 0.09 | -0.08 | 1.66 | 1.98 | 1.73 | -0.09 | 0.977 | 0.915 | 126.16 | 17.7 |
| 13.7 | 0.03 | -0.01 | -0.04 | -0.03 | 1.71 | 1.82 | 1.83 | -0.10 | 0.944 | 0.947 | 131.52 | 19.3 |
| 13.8 | 0.15 | 0.00 | 0.00 | 0.02 | 1.77 | 2.06 | 1.79 | -0.18 | 0.981 | 0.954 | 133.46 | 18.8 |
| 13.9 | 0.21 | -0.18 | 0.02 | 0.04 | 1.55 | 1.62 | 1.47 | 0.01 | 0.883 | 0.875 | 123.25 | 18.2 |
| 14.0 | 0.25 | 0.12 | 0.14 | 0.02 | 1.76 | 1.73 | 1.53 | -0.01 | 0.962 | 0.869 | 123.37 | 16.5 |
| 14.1 | 0.04 | -0.04 | 0.08 | -0.03 | 1.90 | 1.67 | 1.84 | -0.08 | 0.957 | 0.942 | 134.65 | 18.9 |
| 14.2 | -0.01 | -0.01 | -0.13 | 0.05 | 1.75 | 1.79 | 1.78 | -0.10 | 0.929 | 0.955 | 137.45 | 19.8 |
| 14.3 | -0.05 | -0.10 | -0.07 | 0.06 | 1.57 | 1.50 | 1.43 | -0.05 | 0.845 | 0.888 | 128.71 | 19.4 |
| 14.4 | 0.04 | 0.11 | 0.09 | 0.08 | 1.56 | 1.55 | 1.50 | 0.00 | 0.900 | 0.855 | 124.72 | 17.1 |
| 14.5 | -0.18 | 0.07 | 0.00 | 0.07 | 1.32 | 1.50 | 1.44 | 0.04 | 0.831 | 0.853 | 125.43 | 18.8 |
| 14.6 | 0.10 | 0.14 | 0.02 | 0.02 | 1.38 | 1.55 | 1.44 | 0.00 | 0.878 | 0.828 | 122.53 | 16.7 |
| 14.7 | 0.06 | -0.08 | -0.05 | 0.07 | 1.38 | 1.66 | 1.48 | 0.01 | 0.861 | 0.874 | 130.29 | 18.5 |
| 14.8 | 0.20 | 0.16 | 0.11 | 0.01 | 1.49 | 1.52 | 1.31 | 0.04 | 0.895 | 0.802 | 120.30 | 15.5 |
| 14.9 | 0.08 | -0.16 | 0.11 | 0.11 | 1.28 | 1.52 | 1.27 | 0.00 | 0.828 | 0.821 | 124.03 | 17.5 |
| 15.0 | 0.12 | -0.20 | 0.06 | 0.07 | 1.55 | 1.66 | 1.47 | 0.07 | 0.882 | 0.884 | 134.37 | 18.5 |
| 15.1 | 0.14 | -0.14 | 0.02 | 0.05 | 1.38 | 1.32 | 1.38 | 0.07 | 0.826 | 0.823 | 125.98 | 17.8 |
| 15.2 | 0.17 | -0.01 | 0.04 | 0.00 | 1.30 | 1.43 | 1.22 | 0.09 | 0.832 | 0.791 | 121.90 | 16.5 |
| 15.3 | 0.15 | -0.15 | 0.20 | 0.01 | 1.67 | 1.25 | 1.27 | 0.15 | 0.856 | 0.816 | 126.60 | 17.1 |
| 15.4 | -0.11 | -0.26 | 0.10 | -0.08 | 1.33 | 1.22 | 1.37 | 0.05 | 0.782 | 0.836 | 130.44 | 19.5 |
| 15.5 | 0.01 | 0.00 | 0.09 | 0.00 | 1.33 | 1.09 | 1.31 | 0.04 | 0.800 | 0.778 | 122.23 | 16.9 |
| 16.0 | 0.12 | 0.05 | 0.12 | -0.13 | 1.21 | 1.20 | 1.27 | -0.04 | 0.815 | 0.753 | 122.08 | 15.7 |
| 16.5 | 0.06 | 0.08 | -0.05 | -0.06 | 1.05 | 1.01 | 1.01 | -0.04 | 0.726 | 0.705 | 117.97 | 16.6 |
| 17.0 | 0.04 | 0.19 | 0.06 | -0.01 | 0.94 | 0.94 | 1.04 | -0.12 | 0.733 | 0.664 | 114.47 | 15.0 |
| 17.5 | 0.10 | 0.23 | 0.09 | -0.02 | 0.79 | 0.92 | 0.89 | -0.05 | 0.713 | 0.607 | 107.68 | 13.8 |
| 18.0 | 0.24 | 0.27 | 0.15 | -0.01 | 0.71 | 0.82 | 0.76 | -0.03 | 0.713 | 0.537 | 97.88 | 11.6 |
| 18.5 | 0.31 | 0.30 | 0.25 | 0.02 | 0.61 | 0.71 | 0.64 | -0.02 | 0.707 | 0.460 | 86.16 | 9.5 |
| 19.0 | 0.41 | 0.37 | 0.34 | 0.05 | 0.62 | 0.70 | 0.62 | -0.03 | 0.749 | 0.431 | 83.03 | 7.7 |
| 19.5 | 0.36 | 0.38 | 0.28 | 0.07 | 0.67 | 0.74 | 0.64 | -0.03 | 0.744 | 0.460 | 90.84 | 8.6 |
| 20.0 | 0.49 | 0.44 | 0.45 | 0.04 | 0.63 | 0.55 | 0.51 | 0.02 | 0.772 | 0.367 | 74.41 | 5.7 |
| 20.5 | 0.40 | 0.45 | 0.34 | 0.01 | 0.64 | 0.65 | 0.62 | -0.01 | 0.757 | 0.419 | 87.09 | 7.3 |
| 21.0 | 0.62 | 0.58 | 0.50 | 0.04 | 0.72 | 0.72 | 0.61 | 0.01 | 0.852 | 0.403 | 85.74 | 5.2 |
| 21.5 | 0.35 | 0.42 | 0.38 | 0.01 | 0.66 | 0.55 | 0.68 | -0.01 | 0.747 | 0.421 | 91.81 | 7.5 |
| 22.0 | 0.46 | 0.53 | 0.55 | -0.11 | 0.86 | 0.85 | 0.83 | 0.01 | 0.867 | 0.488 | 108.84 | 7.0 |
| 22.5 | 0.24 | 0.21 | 0.32 | -0.13 | 1.08 | 1.02 | 0.93 | 0.01 | 0.806 | 0.626 | 142.80 | 11.9 |
| 23.0 | 0.07 | 0.14 | 0.19 | -0.04 | 0.59 | 0.62 | 0.69 | -0.02 | 0.626 | 0.508 | 118.46 | 14.0 |
| 23.5 | 0.23 | 0.17 | 0.21 | -0.01 | 0.54 | 0.57 | 0.67 | -0.04 | 0.644 | 0.462 | 110.01 | 11.7 |
| 24.0 | 0.12 | 0.16 | 0.12 | 0.01 | 0.43 | 0.40 | 0.48 | -0.03 | 0.545 | 0.400 | 97.24 | 14.4 |
| 24.5 | 0.23 | 0.20 | 0.18 | 0.01 | 0.45 | 0.45 | 0.55 | -0.01 | 0.605 | 0.401 | 99.55 | 11.6 |
| 25.0 | 0.27 | 0.27 | 0.23 | 0.04 | 0.46 | 0.36 | 0.42 | 0.03 | 0.608 | 0.339 | 85.84 | 10.0 |

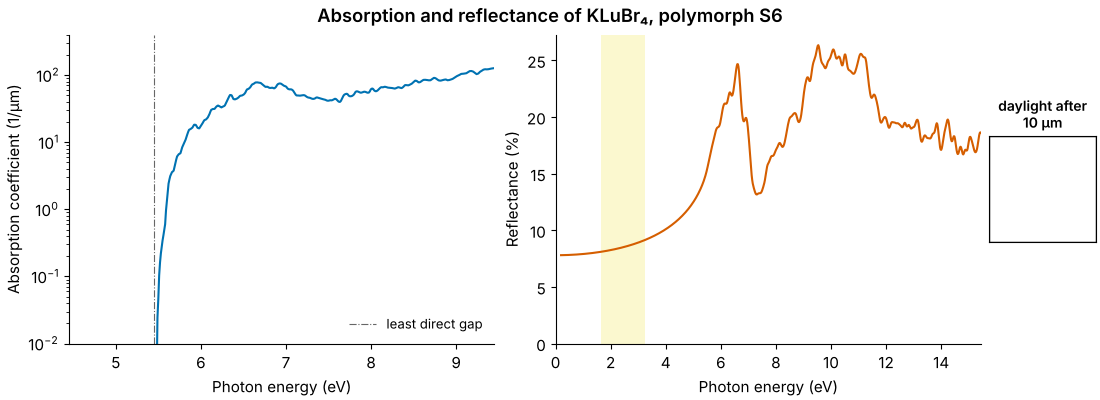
The absorption coefficient of the mean permittivity (left), and the reflectance face on as a mean over polarisations, smoothed by 0.05 eV (middle), moved up by 0.78 eV to HSE06's gap. Yellow marks the visible range. The square is the colour of daylight after 10 µm of the crystal, with no loss to reflection.

Daylight that has passed 10 µm of the crystal has the CIELAB coordinates L* 100, a* 0, b* 0, which is colourless. With no shift it has L* 100, a* 0, b* 0, which is colourless. Daylight and the eye are the CIE's standards, D65 and the observer of 1931.

These are the most prominent peaks of the mean ε₂ between bands below 15 eV, after smoothing by 0.1 eV. The shares are those of the transitions within 0.25 eV of each, by the shells on which they start and end.

| Energy (eV) | ε₂ | Largest shares |
| --- | --- | --- |
| 6.64 | 4.69 | Br p → Lu d 72% and Br p → Br p 9% |
| 9.44 | 5.06 | Br p → Lu d 32%, Br p → Br p 12% and Br p → K d 11% |

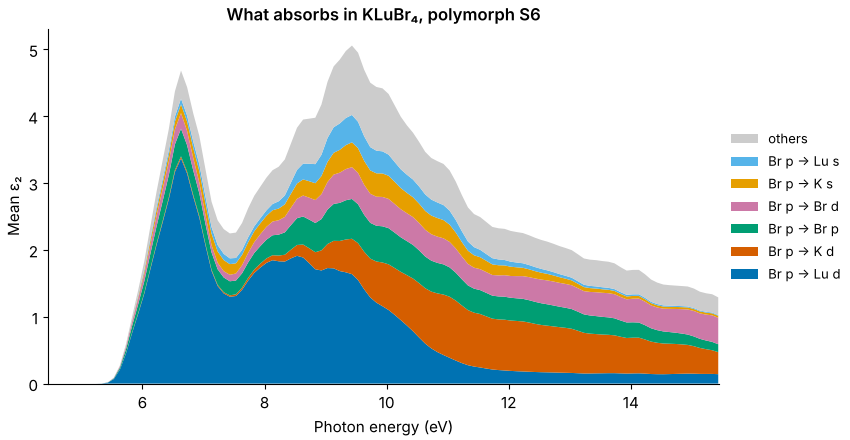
The mean ε₂, moved up by 0.78 eV to HSE06's gap, smoothed by 0.1 eV and split by the shells on which its transitions start and end. The shares are those at the coarser mesh's points, by the states' weights in the atoms' spheres.

#### Energy loss and films

A fast electron loses energy in proportion to −Im(1/ε), which peaks at a plasmon, where ε₁ passes through zero. A peak at which ε₁ stays far from zero comes from transitions between bands, and the main plasmon can lie above the range shown. Local fields, which are left out, move such peaks, and transitions above 30 eV count here only by their static part. The curve is highest near the end of its range, and isn't reliable there, since local fields can damp such a rise strongly and the calculated bands are running out.

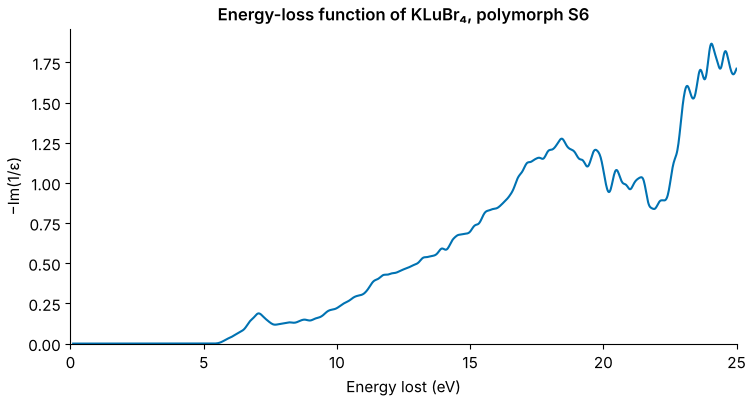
The loss function of the mean permittivity, as fast electrons would see it at small angles, moved up by 0.78 eV to HSE06's gap, smoothed by 0.1 eV.

| Peak (eV) | −Im(1/ε) | ε₁ there | ε₂ there |
| --- | --- | --- | --- |
| 18.44 | 1.28 | 0.20 | 0.67 |
| 24.06 | 1.87 | 0.19 | 0.42 |

A free-standing film of thickness d passes the share |(1 − r²) e^(iδ) / (1 − r² e^(2iδ))|² of the light, with r = (√ε − 1)/(√ε + 1) and δ = 2π √ε d/λ. The table gives it in %, for the mean permittivity.

| Wavelength (nm) | 50 nm | 200 nm | 1000 nm |
| --- | --- | --- | --- |
| 193 | 6.9 | 0.0 | 0.0 |
| 248 | 87.3 | 64.3 | 91.2 |
| 355 | 68.8 | 93.8 | 71.6 |
| 405 | 70.2 | 90.1 | 90.8 |
| 486 | 74.0 | 70.9 | 71.0 |
| 589 | 78.9 | 85.4 | 92.9 |
| 656 | 81.6 | 96.5 | 72.0 |
| 1064 | 91.3 | 78.3 | 76.8 |
| 1550 | 95.6 | 73.3 | 80.7 |
| 2500 | 98.2 | 81.7 | 74.3 |

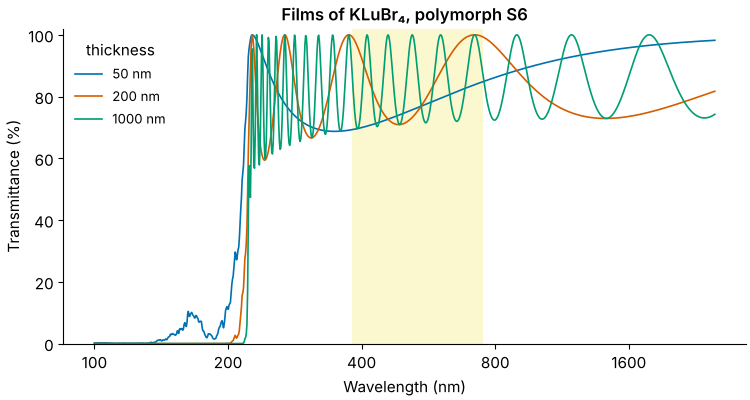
The transmittance of free-standing films of fine grains, with their interference fringes, moved up by 0.78 eV to HSE06's gap. Yellow marks the visible range.

#### Refractive index

Under the gap the principal indices are the roots of the tensor's eigenvalues, and the birefringence is the greatest less the least. The lattice's part, which lowers the index in the infrared, is left out.

| Wavelength (nm) | Least | Middle | Greatest | Mean | Birefringence |
| --- | --- | --- | --- | --- | --- |
| 248 | 2.056 | 2.091 | 2.130 | 2.092 | 0.073 |
| 355 | 1.866 | 1.886 | 1.902 | 1.885 | 0.036 |
| 405 | 1.838 | 1.857 | 1.870 | 1.855 | 0.032 |
| 486 | 1.813 | 1.830 | 1.841 | 1.828 | 0.029 |
| 589 | 1.795 | 1.811 | 1.822 | 1.810 | 0.027 |
| 656 | 1.789 | 1.804 | 1.815 | 1.803 | 0.026 |
| 1064 | 1.772 | 1.787 | 1.796 | 1.785 | 0.024 |
| 1550 | 1.767 | 1.781 | 1.791 | 1.780 | 0.024 |
| 2500 | 1.764 | 1.778 | 1.788 | 1.777 | 0.023 |
| 5000 | 1.763 | 1.777 | 1.786 | 1.775 | 0.023 |

The Abbe number is (n₅₈₉ − 1)/(n₄₈₆ − n₆₅₆) = 0.8097/0.02519 = 32. Infrared phonons and excitons, which are missing, would both lower it.

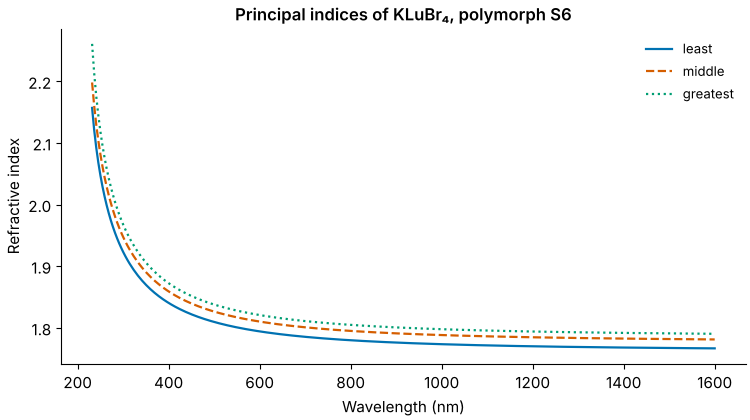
The three principal refractive indices where the crystal doesn't absorb by direct transitions, moved up by 0.78 eV to HSE06's gap. The lattice's part is left out.

Up to 4.09 eV the mean permittivity fits Sellmeier's form n² = 1.7249 + 1.4259 λ²/(λ² − 0.02774), with λ in µm, and misses by 3.4e-04 as a root mean square. From it come the group index, n − λ dn/dλ, and the dispersion of the group velocity, λ³/(2πc²) d²n/dλ². The lattice's part, which turns the dispersion negative in the infrared, is left out.

| Wavelength (nm) | Index | Group index | Dispersion (fs²/mm) |
| --- | --- | --- | --- |
| 355 | 1.885 | 2.159 | 686 |
| 405 | 1.855 | 2.043 | 501 |
| 486 | 1.828 | 1.945 | 351 |
| 589 | 1.810 | 1.884 | 257 |
| 656 | 1.802 | 1.861 | 220 |
| 1064 | 1.785 | 1.806 | 120 |
| 1550 | 1.780 | 1.789 | 79 |
| 2500 | 1.777 | 1.780 | 48 |

#### Excitons

The gap is indirect, so this is the exciton between the two band edges, and not the one that light makes directly. The band structure's run gave the edges' curvatures along x, y and z, as inverse masses in units of the free electron's: 0.189, 0.441, 0.362 for holes and 1.029, 0.220, 0.556 for electrons. Their means are 0.331 and 0.602, so the reduced mass is μ = 1/(0.331 + 0.602) = 1.073. With the electronic permittivity ε = 3.15, the hydrogen model binds an exciton by 13.606 eV × μ/ε² = 1470 meV, at a radius of 0.529 Å × ε/μ = 1.6 Å. That radius is under 8 Å, the least at which the model is trusted here, so the number only says that the exciton is tightly bound.

#### Error bars

Each value was found again from the coarser mesh's spectrum, and with the gap raised by its own error bar. Its error bar is the root of the sum of the two changes' squares. That covers the sampling of the Brillouin zone alone. The last column has each value with r²SCAN+rVV10's own gap, and so shows how much it hangs on the functional. Neither covers excitons, local fields or the lattice's motion.

|  | Finer mesh | Coarser mesh | Gap raised by its error bar | ± | With no shift |
| --- | --- | --- | --- | --- | --- |
| Mean electronic permittivity after the shift | 3.150 | 3.164 | 3.150 | 0.014 | 3.343 |
| Least principal permittivity | 3.106 | 3.111 | 3.106 | 0.005 | 3.291 |
| Greatest principal permittivity | 3.189 | 3.197 | 3.188 | 0.009 | 3.388 |
| Mean index at 589 nm | 1.8097 | 1.8138 | 1.8095 | 0.0041 | 1.8755 |
| Birefringence at 589 nm without local fields | 0.0267 | 0.0277 | 0.0266 | 0.0010 | 0.0318 |
| Abbe number | 32.1 | 32.1 | 32.2 | 0.1 | 24.9 |
| Energy at which absorption first reaches 1 per µm (eV) | 5.592 | 5.590 | 5.593 | 0.002 | 4.815 |
| Absorption 0.5 eV above the least direct gap (1/µm) | 17.31 | 14.02 | 17.26 | 3.28 | 15.02 |
| Absorption 1 eV above the least direct gap (1/µm) | 47.57 | 64.65 | 47.64 | 17.07 | 41.54 |
| Reflectance at 589 nm (%) | 8.30 | 8.36 | 8.30 | 0.06 | 9.27 |

The error bar of HSE06's gaps is the 0.0019 eV between its two meshes, and covers the mesh alone.

#### Limits

The shift rests on HSE06. Another hybrid can give another gap, which the error bars don't cover.

The exciton's radius is too small for the hydrogen model, so its binding is only a rough size.

Local fields differ between the axes, so they can change the birefringence by far more than its error bar here. A self-consistent response to a field includes them, and this spectrum doesn't.



Further known sources of error: the limited number of empty bands.

## Carrier masses of KLuBr4 (S6)

The bands are VASP's, in r²SCAN, with a Hubbard U where the polymorph has one.

The values are those of state S6, which stands for the polymorph.

### The bands

The cell, in Å, is the one relaxed in r²SCAN+rVV10, with 24 atoms. Tensors below are in its Cartesian frame, directions in square brackets are the nearest short multiples of its vectors, within 8°, and k-points are fractions of its reciprocal vectors.

```
   -6.8467     0.0000    -0.0396
    3.2841     0.0000    -8.4090
    0.0000   -14.0860     0.0000
```

The density was found in r²SCAN without spin–orbit coupling, in VASP, with plane waves to 500 eV on a 4×3×2 mesh. rVV10, which serves the forces, is left out.

VASP printed these iterations, with the energy, its change and the residuals:

```
       N       E                     dE             d eps       ncg     rms          rms(c)
DAV:   1    -0.447886277260E+03   -0.44789E+03   -0.47723E+00  5460   0.114E+01    0.171E+00
DAV:   2    -0.447876193405E+03    0.10084E-01   -0.43864E-01  6960   0.536E+00    0.143E+00
DAV:   3    -0.447880337399E+03   -0.41440E-02   -0.64865E-02  6840   0.894E-01    0.960E-01
DAV:   4    -0.447883886708E+03   -0.35493E-02   -0.12395E-02  7275   0.662E-01    0.288E-01
DAV:   5    -0.447885778027E+03   -0.18913E-02   -0.54406E-03  7020   0.518E-01    0.180E-01
DAV:   6    -0.447885579410E+03    0.19862E-03   -0.10053E-03  5745   0.113E-01    0.875E-02
DAV:   7    -0.447885766112E+03   -0.18670E-03   -0.21285E-04  4440   0.102E-01    0.166E-02
DAV:   8    -0.447885767197E+03   -0.10847E-05   -0.61979E-05  2850   0.448E-02    0.988E-03
DAV:   9    -0.447885788784E+03   -0.21587E-04   -0.29988E-05  2730   0.336E-02    0.560E-03
DAV:  10    -0.447885808078E+03   -0.19294E-04   -0.13538E-05  2700   0.259E-02    0.311E-03
DAV:  11    -0.447885809729E+03   -0.16507E-05   -0.10846E-05  2730   0.206E-02
   1 F= -.44788581E+03 E0= -.44788581E+03  d E =-.100111E-26
```

Transport needs the bands' slopes within a few kT of each edge, which a uniform mesh smooths over where a valley is narrow. So the levels were found on a 6×6×4 mesh. No band bends sharply enough near an edge to need a finer spacing there. The mesh has 60 distinct k-points. 25 valence and 13 conduction bands come within 1.2 eV of the edges, and BoltzTraP2 fitted each by a Fourier series that reaches 104 Å in real space. The density, the levels and the fit took 721 s on 60 CPUs (Intel Xeon).

These are the levels in eV that VASP returned at those k-points, beginning with the nearest to either edge. V1 is the highest valence level and C1 the lowest conduction level.

| k | V3 | V2 | V1 | C1 | C2 | C3 |
| --- | --- | --- | --- | --- | --- | --- |
| (0.5, 0, 0) | −1.1239 | −1.0261 | −1.0064 | 3.6865 | 3.8038 | 3.8203 |
| (0, 0.5, 0) | −1.1117 | −0.9682 | −0.9682 | 4.1053 | 4.1053 | 4.1825 |
| (0.167, 0.333, 0) | −1.1348 | −0.9858 | −0.9736 | 3.9916 | 4.0063 | 4.0829 |
| (0.5, 0, 0.25) | −1.1080 | −1.0419 | −1.0295 | 3.6966 | 3.7673 | 3.8574 |
| (0, 0.333, 0) | −1.0808 | −0.9913 | −0.9843 | 4.0990 | 4.1326 | 4.1578 |
| (0.167, 0.5, 0) | −1.0855 | −0.9956 | −0.9854 | 3.9916 | 4.0411 | 4.0725 |
| (0.333, 0.5, 0) | −1.1030 | −1.0280 | −0.9868 | 3.8751 | 3.8772 | 3.9362 |
| (0.333, 0.333, 0) | −1.1118 | −1.0078 | −0.9869 | 3.8302 | 3.8907 | 3.9341 |
| (0, 0.5, 0.25) | −1.0879 | −0.9879 | −0.9879 | 4.1095 | 4.1095 | 4.1782 |
| (0.167, 0.167, 0) | −1.1590 | −1.0142 | −0.9927 | 3.9878 | 4.0045 | 4.0929 |
| (0.333, 0.167, 0) | −1.1349 | −1.0065 | −0.9934 | 3.7835 | 3.8670 | 3.9207 |
| (0.167, 0.5, 0.25) | −1.0712 | −1.0198 | −0.9937 | 4.0039 | 4.0385 | 4.0783 |
| (0.167, 0.333, 0.25) | −1.0946 | −1.0078 | −0.9952 | 3.9986 | 4.0085 | 4.0832 |
| (0.333, −0.333, 0) | −1.1140 | −1.0451 | −0.9956 | 3.8582 | 3.8940 | 3.9000 |
| (0.5, 0.167, 0) | −1.1228 | −1.0240 | −1.0096 | 3.7152 | 3.8250 | 3.8295 |
| (0.333, 0.5, 0.25) | −1.0855 | −1.0432 | −1.0005 | 3.8735 | 3.8969 | 3.9328 |
| (0, 0.333, 0.25) | −1.0720 | −1.0114 | −1.0006 | 4.1083 | 4.1312 | 4.1600 |
| (0.333, 0.333, 0.25) | −1.0907 | −1.0270 | −1.0037 | 3.8339 | 3.8802 | 3.9388 |
| (0.5, 0.167, 0.25) | −1.1100 | −1.0398 | −1.0309 | 3.7254 | 3.7915 | 3.8633 |
| (0.5, 0, 0.5) | −1.0849 | −1.0746 | −1.0746 | 3.7258 | 3.7258 | 3.8973 |
| (0.333, −0.333, 0.25) | −1.0963 | −1.0567 | −1.0113 | 3.8825 | 3.8950 | 3.9013 |
| (0.5, 0.333, 0) | −1.1219 | −1.0204 | −1.0127 | 3.7738 | 3.8464 | 3.8608 |
| (0, 0.167, 0) | −1.0579 | −1.0429 | −1.0137 | 4.1105 | 4.1384 | 4.1598 |
| (0.167, −0.333, 0.25) | −1.0670 | −1.0454 | −1.0140 | 4.0140 | 4.0508 | 4.0655 |
| (0.5, 0.5, 0) | −1.1326 | −1.0142 | −1.0142 | 3.8221 | 3.8221 | 3.9007 |
| (0.333, 0, 0) | −1.1550 | −1.0277 | −1.0145 | 3.7789 | 3.8648 | 3.8828 |
| (0.167, −0.333, 0) | −1.0656 | −1.0250 | −1.0150 | 3.9964 | 4.0540 | 4.0612 |
| (0.333, 0.167, 0.25) | −1.1141 | −1.0260 | −1.0169 | 3.7918 | 3.8480 | 3.9342 |
| (0.167, 0.167, 0.25) | −1.1280 | −1.0323 | −1.0194 | 3.9926 | 4.0055 | 4.0884 |
| (0.167, 0, 0) | −1.1534 | −1.0556 | −1.0224 | 4.0019 | 4.0229 | 4.0473 |
| (0.333, −0.167, 0) | −1.1398 | −1.0388 | −1.0239 | 3.8275 | 3.8612 | 3.8854 |
| (0, 0, 0) | −1.0870 | −1.0352 | −1.0267 | 4.1157 | 4.1350 | 4.1580 |
| (0.167, 0.5, 0.5) | −1.0650 | −1.0274 | −1.0274 | 4.0262 | 4.0262 | 4.1047 |
| (0, 0.5, 0.5) | −1.0444 | −1.0281 | −1.0281 | 4.1158 | 4.1158 | 4.1707 |
| (0.5, 0.333, 0.25) | −1.1102 | −1.0383 | −1.0288 | 3.7851 | 3.8380 | 3.8710 |
| (0.5, 0.5, 0.25) | −1.1139 | −1.0302 | −1.0302 | 3.8333 | 3.8333 | 3.8921 |
| (0.167, −0.167, 0) | −1.1122 | −1.0406 | −1.0306 | 4.0098 | 4.0382 | 4.0399 |
| (0, 0.167, 0.25) | −1.0668 | −1.0529 | −1.0339 | 4.1219 | 4.1389 | 4.1603 |
| (0.5, 0.167, 0.5) | −1.0872 | −1.0724 | −1.0724 | 3.7540 | 3.7540 | 3.8963 |
| (0.333, 0.5, 0.5) | −1.0825 | −1.0385 | −1.0385 | 3.8889 | 3.8889 | 3.9631 |
| (0.167, −0.333, 0.5) | −1.0819 | −1.0387 | −1.0387 | 4.0397 | 4.0397 | 4.0961 |
| (0.333, 0, 0.25) | −1.1307 | −1.0445 | −1.0389 | 3.7899 | 3.8463 | 3.9076 |
| (0.333, −0.167, 0.25) | −1.1194 | −1.0568 | −1.0390 | 3.8376 | 3.8694 | 3.8937 |
| (0.167, −0.167, 0.25) | −1.1053 | −1.0520 | −1.0428 | 4.0250 | 4.0367 | 4.0426 |
| (0.167, 0.333, 0.5) | −1.0638 | −1.0438 | −1.0438 | 4.0083 | 4.0083 | 4.0966 |
| (0.167, 0, 0.25) | −1.1326 | −1.0678 | −1.0442 | 4.0048 | 4.0199 | 4.0581 |
| (0, 0.333, 0.5) | −1.0535 | −1.0444 | −1.0444 | 4.1243 | 4.1243 | 4.1723 |
| (0.333, 0.333, 0.5) | −1.0763 | −1.0447 | −1.0447 | 3.8520 | 3.8520 | 3.9620 |
| (0, 0, 0.25) | −1.0885 | −1.0633 | −1.0479 | 4.1237 | 4.1346 | 4.1687 |
| (0.333, −0.333, 0.5) | −1.0919 | −1.0516 | −1.0516 | 3.8966 | 3.8966 | 3.9470 |
| (0, 0.167, 0.5) | −1.0945 | −1.0634 | −1.0634 | 4.1341 | 4.1341 | 4.1763 |
| (0.167, −0.167, 0.5) | −1.1066 | −1.0660 | −1.0660 | 4.0322 | 4.0322 | 4.0811 |
| (0.333, 0.167, 0.5) | −1.0781 | −1.0677 | −1.0677 | 3.8159 | 3.8159 | 3.9531 |
| (0.5, 0.5, 0.5) | −1.0740 | −1.0678 | −1.0678 | 3.8506 | 3.8506 | 3.8775 |
| (0.167, 0.167, 0.5) | −1.0914 | −1.0714 | −1.0714 | 4.0019 | 4.0019 | 4.0871 |
| (0.5, 0.333, 0.5) | −1.0797 | −1.0714 | −1.0714 | 3.8127 | 3.8127 | 3.8902 |
| (0, 0, 0.5) | −1.1250 | −1.0742 | −1.0742 | 4.1324 | 4.1324 | 4.1805 |
| (0.333, −0.167, 0.5) | −1.1069 | −1.0746 | −1.0746 | 3.8570 | 3.8570 | 3.9442 |
| (0.167, 0, 0.5) | −1.1235 | −1.0801 | −1.0801 | 4.0121 | 4.0121 | 4.0807 |
| (0.333, 0, 0.5) | −1.1032 | −1.0801 | −1.0801 | 3.8168 | 3.8168 | 3.9475 |

BoltzTraP2 returned −0.9682 eV for the valence band's top and 3.6866 eV for the conduction band's bottom. Their difference is a gap of 4.655 eV, against 4.629 eV in the run that relaxed the cell, which had rVV10 and other settings. A semilocal gap is too narrow, and a hybrid functional widens it by mixing in exact exchange. In separate runs in our DFT code, the dielectric-dependent hybrid of r²SCAN made this state's gap 2.356 eV wider than r²SCAN did, so for transport the two sides were moved that much further apart. That matters only for carriers that heat excites across it, and leaves the masses as they are.

A series can swing between its points, so 40 further k-points beside the edges were calculated and kept out of the fit:

| k | V1 calculated | V1 fitted | C1 calculated | C1 fitted |
| --- | --- | --- | --- | --- |
| (0.005, 0.322, −0.011) | −0.9854 | −0.9854 | 4.0994 | 4.0993 |
| (−0.026, 0.325, 0.028) | −0.9918 | −0.9915 | 4.0983 | 4.0945 |
| (−0.016, 0.365, −0.071) | −0.9831 | −0.9825 | 4.0979 | 4.0976 |
| (−0.068, 0.392, 0.057) | −0.9878 | −0.9881 | 4.0812 | 4.0744 |
| (0.005, 0.488, −0.011) | −0.9679 | −0.9682 | 4.1051 | 4.1051 |
| (−0.026, 0.491, 0.028) | −0.9681 | −0.9693 | 4.0962 | 4.1010 |
| (−0.016, −0.468, −0.071) | −0.9691 | −0.9694 | 4.1037 | 4.1039 |
| (−0.068, −0.441, 0.057) | −0.9677 | −0.9698 | 4.0761 | 4.0825 |
| (0.171, 0.322, −0.011) | −0.9745 | −0.9742 | 3.9876 | 3.9857 |
| (0.14, 0.325, 0.028) | −0.9731 | −0.9732 | 4.0169 | 4.0199 |
| (0.15, 0.365, −0.071) | −0.9734 | −0.9734 | 4.0062 | 4.0105 |
| (0.099, 0.392, 0.057) | −0.9692 | −0.9707 | 4.0533 | 4.0604 |
| (0.171, 0.488, −0.011) | −0.9842 | −0.9841 | 3.9871 | 3.9872 |
| (0.14, 0.491, 0.028) | −0.9795 | −0.9813 | 4.0152 | 4.0172 |
| (0.15, −0.468, −0.071) | −0.9884 | −0.9883 | 4.0085 | 4.0074 |
| (0.099, −0.441, 0.057) | −0.9838 | −0.9853 | 4.0562 | 4.0532 |
| (0.338, 0.322, −0.011) | −0.9873 | −0.9876 | 3.8226 | 3.8230 |
| (0.307, 0.325, 0.028) | −0.9855 | −0.9839 | 3.8502 | 3.8472 |
| (0.317, 0.365, −0.071) | −0.9873 | −0.9853 | 3.8536 | 3.8509 |
| (0.265, 0.392, 0.057) | −0.9848 | −0.9807 | 3.9104 | 3.8971 |
| (−0.495, −0.012, −0.011) | −1.0064 | −1.0064 | 3.6867 | 3.6867 |
| (0.474, −0.009, 0.028) | −1.0073 | −1.0071 | 3.6893 | 3.6888 |
| (0.484, 0.032, −0.071) | −1.0080 | −1.0074 | 3.6889 | 3.6881 |
| (0.432, 0.059, 0.057) | −1.0055 | −1.0052 | 3.7031 | 3.7017 |
| (−0.495, −0.012, 0.239) | −1.0277 | −1.0273 | 3.6959 | 3.6955 |
| (0.474, −0.009, 0.278) | −1.0351 | −1.0365 | 3.7017 | 3.7033 |
| (0.484, 0.032, 0.179) | −1.0184 | −1.0168 | 3.6933 | 3.6916 |
| (0.432, 0.059, 0.307) | −1.0380 | −1.0418 | 3.7175 | 3.7208 |
| (−0.495, −0.012, 0.489) | −1.0729 | −1.0744 | 3.7244 | 3.7259 |
| (0.474, −0.009, −0.472) | −1.0702 | −1.0739 | 3.7244 | 3.7278 |
| (0.484, 0.032, 0.429) | −1.0626 | −1.0688 | 3.7173 | 3.7235 |
| (0.432, 0.059, −0.443) | −1.0642 | −1.0700 | 3.7332 | 3.7384 |
| (−0.495, 0.155, −0.011) | −1.0101 | −1.0099 | 3.7123 | 3.7124 |
| (0.474, 0.158, 0.028) | −1.0056 | −1.0061 | 3.7116 | 3.7117 |
| (0.484, 0.199, −0.071) | −1.0091 | −1.0093 | 3.7248 | 3.7239 |
| (0.432, 0.226, 0.057) | −1.0000 | −1.0016 | 3.7399 | 3.7398 |
| (−0.495, 0.155, 0.239) | −1.0299 | −1.0293 | 3.7217 | 3.7214 |
| (0.474, 0.158, 0.278) | −1.0318 | −1.0340 | 3.7234 | 3.7253 |
| (0.484, 0.199, 0.179) | −1.0182 | −1.0176 | 3.7291 | 3.7273 |
| (0.432, 0.226, 0.307) | −1.0287 | −1.0343 | 3.7523 | 3.7559 |

Over all the bands, weighted by how near each level is to its edge, the root mean square miss is 2.9 meV. The series doesn't overshoot the calculated edges.

### Valleys and band edges

A valley is a minimum of a band's distance from the gap. Minima with a barrier of under 15 meV between them count as one valley, which is placed at a point of symmetry if it holds one, and its depth is that of its lowest point. These lie within 0.3 eV of their edge. Copies are those that symmetry makes, less any that are joined in that way, and more copies or bands hold more carriers at the same energy.

| Carriers | k | Depth (eV) | Copies | Bands |
| --- | --- | --- | --- | --- |
| holes | (0, 0.5, 0) | 0.000 | 1 | 2 |
| holes | (0, 0.5, 0.5) | 0.076 | 1 | 2 |
| holes | (0.5, 0, 0) | 0.199 | 1 | 1 |
| holes | (0.2, 0.375, 0) | 0.205 | 2 | 1 |
| holes | (0, 0, 0) | 0.259 | 1 | 1 |
| holes | (0.5, 0.5, 0.5) | 0.271 | 1 | 1 |
| holes | (0, 0.5, 0) | 0.289 | 1 | 1 |
| electrons | (0.5, 0, 0) | 0.000 | 1 | 1 |
| electrons | (0.5, 0, 0.5) | 0.039 | 1 | 1 |
| electrons | (0.5, 0, 0) | 0.134 | 1 | 1 |
| electrons | (0.5, 0.5, 0) | 0.136 | 1 | 1 |
| electrons | (0.5, 0.5, 0.5) | 0.191 | 1 | 1 |

The highest valence band is 0.11 eV wide among the calculated points, and the lowest conduction band 0.45 eV.

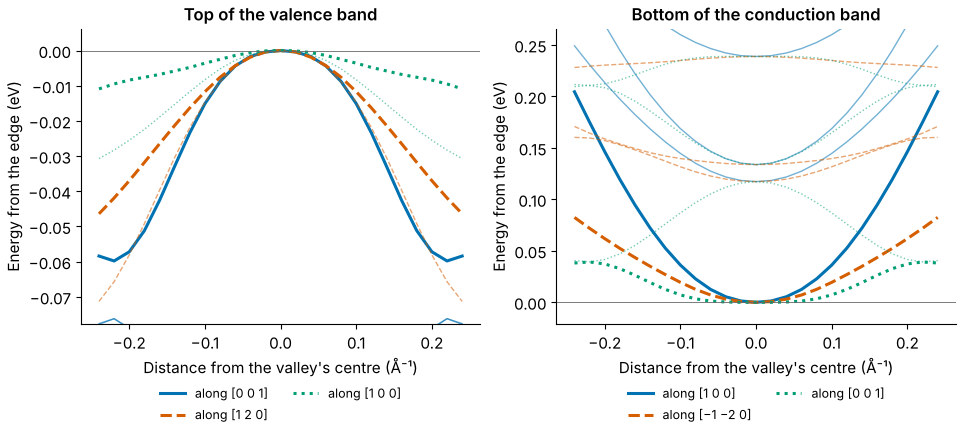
The interpolated bands of KLuBr4 (S6) near each edge, in r²SCAN, along the three principal axes of that side's conductivity. Thick lines are the band at the edge, and thin ones any of the next three that come into view. The two panels have their own scales.

The band at the holes' edge, in eV from that edge, through k = (0, 0.5, 0):

| Distance (Å⁻¹) | Along [0 0 1] | Along [1 2 0] | Along [1 0 0] |
| --- | --- | --- | --- |
| −0.24 | −0.0584 | −0.0464 | −0.0109 |
| −0.22 | −0.0598 | −0.0419 | −0.0095 |
| −0.20 | −0.0572 | −0.0370 | −0.0084 |
| −0.18 | −0.0512 | −0.0318 | −0.0076 |
| −0.16 | −0.0426 | −0.0265 | −0.0068 |
| −0.14 | −0.0329 | −0.0213 | −0.0058 |
| −0.12 | −0.0234 | −0.0163 | −0.0048 |
| −0.10 | −0.0151 | −0.0117 | −0.0036 |
| −0.08 | −0.0088 | −0.0076 | −0.0025 |
| −0.06 | −0.0044 | −0.0043 | −0.0014 |
| −0.04 | −0.0017 | −0.0019 | −0.0006 |
| −0.02 | −0.0004 | −0.0004 | −0.0001 |
| 0.00 | 0.0000 | 0.0000 | 0.0000 |
| 0.02 | −0.0004 | −0.0004 | −0.0001 |
| 0.04 | −0.0017 | −0.0019 | −0.0006 |
| 0.06 | −0.0044 | −0.0043 | −0.0014 |
| 0.08 | −0.0088 | −0.0076 | −0.0025 |
| 0.10 | −0.0151 | −0.0117 | −0.0036 |
| 0.12 | −0.0234 | −0.0163 | −0.0048 |
| 0.14 | −0.0329 | −0.0213 | −0.0058 |
| 0.16 | −0.0426 | −0.0265 | −0.0068 |
| 0.18 | −0.0512 | −0.0318 | −0.0076 |
| 0.20 | −0.0572 | −0.0370 | −0.0084 |
| 0.22 | −0.0598 | −0.0419 | −0.0095 |
| 0.24 | −0.0584 | −0.0464 | −0.0109 |

Its rise is its mean move away from the gap at ±0.04 Å⁻¹, and a parabola has m/mₑ = 3.81 eV Å² × k² over that rise. These masses are the fitted series' at this one point, and the next section's average over all the warm carriers. A rise that is smaller than the fit's miss of 2.9 meV gives only a rough one.

| Along | Rise (meV) | Mass (mₑ) |
| --- | --- | --- |
| [0 0 1] | 1.70 | 3.6 |
| [1 2 0] | 1.90 | 3.2 |
| [1 0 0] | 0.60 | 10 |

The band at the electrons' edge, in eV from that edge, through k = (0.5, 0, 0):

| Distance (Å⁻¹) | Along [1 0 0] | Along [−1 −2 0] | Along [0 0 1] |
| --- | --- | --- | --- |
| −0.24 | 0.2045 | 0.0824 | 0.0381 |
| −0.22 | 0.1749 | 0.0718 | 0.0391 |
| −0.20 | 0.1463 | 0.0618 | 0.0372 |
| −0.18 | 0.1193 | 0.0523 | 0.0326 |
| −0.16 | 0.0945 | 0.0434 | 0.0262 |
| −0.14 | 0.0721 | 0.0349 | 0.0191 |
| −0.12 | 0.0526 | 0.0269 | 0.0125 |
| −0.10 | 0.0361 | 0.0193 | 0.0071 |
| −0.08 | 0.0227 | 0.0125 | 0.0033 |
| −0.06 | 0.0124 | 0.0070 | 0.0011 |
| −0.04 | 0.0053 | 0.0030 | 0.0002 |
| −0.02 | 0.0012 | 0.0006 | −0.0001 |
| 0.00 | −0.0001 | −0.0001 | −0.0001 |
| 0.02 | 0.0012 | 0.0006 | −0.0001 |
| 0.04 | 0.0053 | 0.0030 | 0.0002 |
| 0.06 | 0.0124 | 0.0070 | 0.0011 |
| 0.08 | 0.0227 | 0.0125 | 0.0033 |
| 0.10 | 0.0361 | 0.0193 | 0.0071 |
| 0.12 | 0.0526 | 0.0269 | 0.0125 |
| 0.14 | 0.0721 | 0.0349 | 0.0191 |
| 0.16 | 0.0945 | 0.0434 | 0.0262 |
| 0.18 | 0.1193 | 0.0523 | 0.0326 |
| 0.20 | 0.1463 | 0.0618 | 0.0372 |
| 0.22 | 0.1749 | 0.0718 | 0.0391 |
| 0.24 | 0.2045 | 0.0824 | 0.0381 |

Its rises and masses are found in the same way. A rise that is smaller than the fit's miss gives only a rough mass.

| Along | Rise (meV) | Mass (mₑ) |
| --- | --- | --- |
| [1 0 0] | 5.40 | 1.1 |
| [−1 −2 0] | 3.10 | 2.0 |
| [0 0 1] | 0.30 | 20 |

### Effective masses

The mass that counts for conduction averages over every valley and band that the carriers occupy. With one time τ between collisions, σ = ne²τ/m, so the calculated σ/τ and n give the tensor 1/m without any knowledge of τ.

For holes at 300 K, BoltzTraP2 returned these densities and conductivities, with σ/τ in 10¹⁶ S/(m s):

| Fermi level into the band (eV) | Holes per cm³ | xx | xy | xz | yy | yz | zz |
| --- | --- | --- | --- | --- | --- | --- | --- |
| −0.280 | 1.41×10¹⁶ | 0.0021 | 0.0000 | 0.0002 | 0.0117 | 0.0000 | 0.0048 |
| −0.260 | 3.06×10¹⁶ | 0.0046 | 0.0000 | 0.0005 | 0.0254 | 0.0000 | 0.0103 |
| −0.240 | 6.64×10¹⁶ | 0.0100 | 0.0000 | 0.0010 | 0.0551 | 0.0000 | 0.0224 |
| −0.220 | 1.44×10¹⁷ | 0.0216 | 0.0000 | 0.0022 | 0.1195 | 0.0000 | 0.0486 |
| −0.200 | 3.12×10¹⁷ | 0.0468 | 0.0000 | 0.0049 | 0.2591 | 0.0000 | 0.1053 |
| −0.180 | 6.76×10¹⁷ | 0.1015 | 0.0000 | 0.0105 | 0.5615 | 0.0000 | 0.2283 |
| −0.160 | 1.47×10¹⁸ | 0.2199 | 0.0000 | 0.0228 | 1.2166 | 0.0000 | 0.4946 |
| −0.140 | 3.18×10¹⁸ | 0.4760 | 0.0000 | 0.0493 | 2.6344 | 0.0000 | 1.0707 |
| −0.120 | 6.87×10¹⁸ | 1.0291 | 0.0000 | 0.1062 | 5.6981 | 0.0000 | 2.3148 |
| −0.100 | 1.48×10¹⁹ | 2.2178 | 0.0000 | 0.2273 | 12.2938 | 0.0000 | 4.9888 |
| −0.080 | 3.19×10¹⁹ | 4.7483 | 0.0000 | 0.4797 | 26.3827 | 0.0000 | 10.6815 |
| −0.060 | 6.82×10¹⁹ | 10.0271 | 0.0000 | 0.9823 | 55.9868 | 0.0000 | 22.5584 |

Between those rows, the 1.0×10¹⁷ holes per cm³ of a net doping of 10¹⁷ have this σ/τ, in the same unit:

```
    0.015004     0.000000     0.001559
    0.000000     0.083011     0.000000
    0.001559     0.000000     0.033753
```

Dividing by ne²/mₑ = 0.2818, also in that unit, gives 1/m in 1/mₑ:

```
    0.05324     0.00000     0.00553
    0.00000     0.29458     0.00000
    0.00553     0.00000     0.11978
```

Its principal masses are 3.4 along [0 0 −1], 8.3 along [−1 −2 0] and 19 along [−1 0 0]. The conductivity mass of grains side by side is their harmonic mean, 6.42 mₑ. The Fermi level lies 0.229 eV from the edge, inside the gap, where one parabolic band of free electrons would hold 3.51×10¹⁵ per cm³. The density-of-states mass is therefore (1.00×10¹⁷/3.51×10¹⁵)^(2/3) = 9.33 mₑ.

With four different tenths of the k-points left out of the fit, though never the two at the edges, the conductivity mass is 6.521, 6.451, 6.585 and 6.507. Its largest change, 0.17 mₑ, is taken as the error from the sampling.

For electrons at 300 K, BoltzTraP2 returned these densities and conductivities, with σ/τ in 10¹⁶ S/(m s):

| Fermi level into the band (eV) | Electrons per cm³ | xx | xy | xz | yy | yz | zz |
| --- | --- | --- | --- | --- | --- | --- | --- |
| −0.230 | 1.15×10¹⁶ | 0.0307 | 0.0000 | 0.0000 | 0.0068 | 0.0000 | 0.0125 |
| −0.210 | 2.50×10¹⁶ | 0.0666 | 0.0000 | 0.0000 | 0.0148 | 0.0000 | 0.0272 |
| −0.190 | 5.41×10¹⁶ | 0.1445 | 0.0000 | 0.0000 | 0.0320 | 0.0000 | 0.0589 |
| −0.170 | 1.17×10¹⁷ | 0.3133 | 0.0000 | 0.0001 | 0.0693 | 0.0000 | 0.1276 |
| −0.150 | 2.54×10¹⁷ | 0.6789 | 0.0000 | 0.0001 | 0.1502 | 0.0000 | 0.2765 |
| −0.130 | 5.50×10¹⁷ | 1.4700 | 0.0000 | 0.0003 | 0.3251 | 0.0000 | 0.5985 |
| −0.110 | 1.19×10¹⁸ | 3.1781 | 0.0000 | 0.0008 | 0.7025 | 0.0000 | 1.2932 |
| −0.090 | 2.56×10¹⁸ | 6.8503 | 0.0000 | 0.0021 | 1.5125 | 0.0000 | 2.7845 |
| −0.070 | 5.49×10¹⁸ | 14.6720 | 0.0000 | 0.0061 | 3.2315 | 0.0000 | 5.9504 |
| −0.050 | 1.16×10¹⁹ | 31.0201 | 0.0000 | 0.0203 | 6.7976 | 0.0000 | 12.5217 |
| −0.030 | 2.40×10¹⁹ | 63.9712 | 0.0000 | 0.0708 | 13.8755 | 0.0000 | 25.5834 |
| −0.010 | 4.76×10¹⁹ | 126.3740 | 0.0000 | 0.2358 | 26.8881 | 0.0000 | 49.6767 |
| +0.010 | 8.90×10¹⁹ | 234.3260 | 0.0000 | 0.6854 | 48.2773 | 0.0000 | 89.5039 |

Between those rows, the 1.0×10¹⁷ electrons per cm³ of a net doping of 10¹⁷ have this σ/τ, in the same unit:

```
    0.2672     0.0000     0.0001
    0.0000     0.0591     0.0000
    0.0001     0.0000     0.1089
```

Dividing by ne²/mₑ = 0.2818, also in that unit, gives 1/m in 1/mₑ:

```
    0.948     0.000     0.000
    0.000     0.210     0.000
    0.000     0.000     0.386
```

Its principal masses are 1.1 along [−1 0 0], 2.6 along [−1 −2 0] and 4.8 along [0 0 −1]. The conductivity mass of grains side by side is their harmonic mean, 1.94 mₑ. The Fermi level lies 0.174 eV from the edge, inside the gap, where one parabolic band of free electrons would hold 2.98×10¹⁶ per cm³. The density-of-states mass is therefore (1.00×10¹⁷/2.98×10¹⁶)^(2/3) = 2.24 mₑ.

With four different tenths of the k-points left out of the fit, though never the two at the edges, the conductivity mass is 1.942, 1.943, 1.978 and 1.949. Its largest change, 0.035 mₑ, is taken as the error from the sampling. BoltzTraP2's four fits and sums, for both carriers, took 15 s on 4 CPUs (Intel Xeon).

Hotter carriers reach further from the edge, where a band is no longer a parabola and other valleys begin:

| Carriers | T (K) | Lightest | Middle | Heaviest | Conductivity mass | Density-of-states mass |
| --- | --- | --- | --- | --- | --- | --- |
| holes | 300 | 3.39 | 8.32 | 18.9 | 6.42 | 9.33 |
| holes | 600 | 5.77 | 16.0 | over 30 | 11.3 | 9.25 |
| holes | 900 | 8.28 | 23.4 | over 30 | 16.1 | 8.59 |
| electrons | 300 | 1.05 | 2.59 | 4.77 | 1.94 | 2.24 |
| electrons | 600 | 1.24 | 4.69 | 8.07 | 2.62 | 2.63 |
| electrons | 900 | 1.46 | 8.08 | 12.5 | 3.38 | 2.93 |

### The undoped crystal

A band holds carriers as N = 2(m kT/2πħ²)^(3/2) levels at its edge would, with m the density-of-states mass above. Heat then excites nᵢ = √(N_c N_v) exp(−E_g/2kT) of each kind. The gap is 4.655 + 2.356 = 7.011 eV, with the correction from the dielectric-dependent hybrid of r²SCAN, and is kept at its value for atoms at rest. Hybrids differ in how much exact exchange they mix in, and so in the gap. In the calculation of this polymorph's optics, HSE06 widens it by 5.411 − 4.629 = 0.782 eV. That would multiply nᵢ at 300 K by exp((2.356 − 0.782) eV/2kT), which is about 1.7×10¹³, and shows how uncertain nᵢ is.

| T (K) | N_c (per cm³) | N_v (per cm³) | E_g/2kT | nᵢ (per cm³) | Fermi level above the valence top (eV) |
| --- | --- | --- | --- | --- | --- |
| 300 | 8.42×10¹⁹ | 7.15×10²⁰ | 135.60 | 3.17×10⁻³⁹ | 3.533 |
| 600 | 3.03×10²⁰ | 2.00×10²¹ | 67.80 | 2.80×10⁻⁹ | 3.554 |
| 900 | 6.54×10²⁰ | 3.28×10²¹ | 45.20 | 34.4 | 3.568 |

### The Hall effect

With one kind of carrier alone, a Hall measurement gives n/r in place of the carriers' density n. With one time between collisions, the factor r is 1 for a single parabolic band, and departs from it where bands are warped or where light and heavy carriers conduct together. The sums were taken on a mesh of 75×63×35. For each carrier, S is the sum of v²(−∂f/∂E) along an axis, in 1/mₑ, and A is that of the slopes times the band's curvature in the plane of two axes, in 1/mₑ². For a field along axis 3, r₃ = A₁₂/(S₁S₂), and likewise for the others. None is given where the carriers would have to move along an axis with a mass over 3, since they would hop. A time that changes with energy would raise r. The fit and these sums took 16 s on 16 CPUs (AMD EPYC).

For electrons, axes 1, 2 and 3 lie along [1 0 0], [−1 −2 0] and [0 0 1].

| T (K) | Per cm³ | S₁ | S₂ | S₃ | A₂₃ | A₁₃ | A₁₂ | r₃ |
| --- | --- | --- | --- | --- | --- | --- | --- | --- |
| 300 | 10¹⁷ | 0.9485 | 0.3862 | 0.2099 | 0.08636 | 0.2057 | 0.3733 | 1.02 |
| 300 | 10¹⁹ | 0.9471 | 0.3828 | 0.2079 | 0.08485 | 0.2036 | 0.3697 | 1.02 |
| 300 | 10²⁰ | 0.9328 | 0.3537 | 0.1906 | 0.07264 | 0.1853 | 0.3389 | 1.03 |
| 600 | 10¹⁷ | 0.8078 | 0.2132 | 0.1240 | 0.03829 | 0.1140 | 0.1994 | 1.16 |
| 600 | 10¹⁹ | 0.8065 | 0.2117 | 0.1232 | 0.03786 | 0.1132 | 0.1978 | 1.16 |
| 600 | 10²⁰ | 0.7952 | 0.1981 | 0.1165 | 0.03420 | 0.1061 | 0.1842 | 1.17 |
| 900 | 10¹⁷ | 0.6839 | 0.1238 | 0.08027 | 0.01952 | 0.06792 | 0.1124 | 1.33 |
| 900 | 10¹⁹ | 0.6831 | 0.1231 | 0.07995 | 0.01937 | 0.06758 | 0.1118 | 1.33 |
| 900 | 10²⁰ | 0.6761 | 0.1172 | 0.07710 | 0.01806 | 0.06456 | 0.1060 | 1.34 |

### Limits

A mass's error bar is its largest change when a tenth of the k-points is left out of the fit. That covers the sampling alone, and not the functional or the model. Along [0 0 −1] the electrons' mass is over 3, so their motion that way would be by hopping, and band transport's values along it aren't to be believed. Two of the holes' bands meet within 0.1 eV of the edge. The series rounds such a crossing, which can move the mass by more than its error bar. Two of the electrons' bands meet within 0.1 eV of the edge. The series rounds such a crossing, which can move the mass by more than its error bar. Spin–orbit coupling is left out of S6, though heavy elements make up much of a band edge in the run that relaxed the cell, so that side's mass is uncertain. No Boltzmann mobility is given for holes. The holes' conductivity mass is over 3 electron masses, so they would go only about an atomic spacing between collisions, and band transport doesn't describe them. No Boltzmann mobility is given for electrons. It would need the static permittivity and the elastic constants of this cell from DFT. Whether the crystal can be doped is a question for its defects.

## Thermoelectric transport in KLuBr4 (S6)

The bands are VASP's, in r²SCAN, with a Hubbard U where the polymorph has one.

The values are those of state S6, which stands for the polymorph. The bands, and any rates of scattering, are those of the calculation of the carriers.

### From the bands alone

The Seebeck coefficient S is the mean entropy that a carrier takes with it, over its charge. It depends on how the time between collisions changes with energy, and not on its size, so with few carriers, all of one kind, the bands nearly settle it. Rigid bands are filled to each doping. Two simple models show how much it hangs on the scattering: one time for all carriers, and a rate in proportion to the density of states, as sound waves give. σ/τ is the conductivity for each second of that one time. A mean S is tr(σS)/tr σ, in which each direction counts by its conductivity, so off-diagonal terms can put it outside the three entries shown. The second model's rate can turn the sign of S, which is that model's doing and no prediction. Where heat excites about as many carriers as the doping gives, electrons and holes cancel in S, which then hangs on the gap and on the ratio of their times.

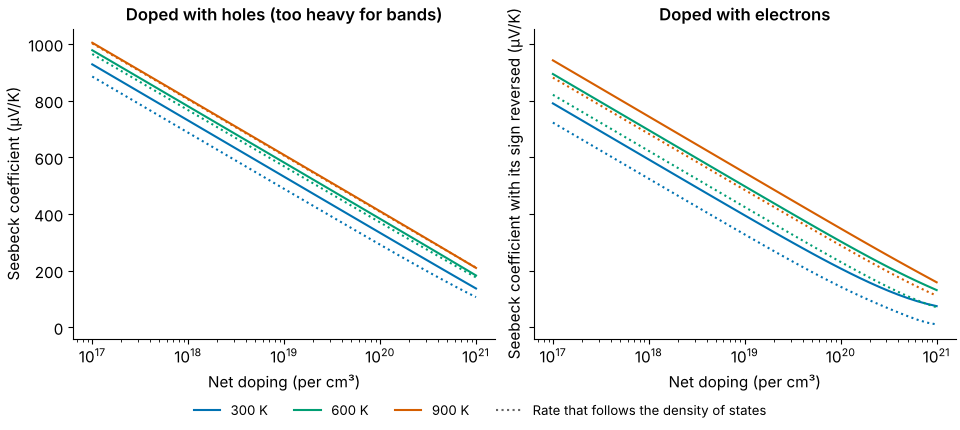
The Seebeck coefficient of KLuBr4 (S6) from its bands alone, for grains side by side. Solid lines give every carrier the same time between collisions, and dotted ones a rate of scattering in proportion to the density of states. Where the carriers are too heavy for bands, the values are only formal.

With holes, which are too heavy for band transport, so that these are formal values, BoltzTraP2's sums give the following, with S in μV/K:

| T (K) | Net doping per cm³ | Fermi level into the band (eV) | S xx | S yy | S zz | Mean S | Mean S in the second model | σ/τ (S/(m s)) |
| --- | --- | --- | --- | --- | --- | --- | --- | --- |
| 300 | 10¹⁷ | −0.229 | +920 | +935 | +915 | +928 | +885 | 4.39×10¹⁴ |
| 300 | 3×10¹⁷ | −0.201 | +826 | +841 | +820 | +834 | +791 | 1.32×10¹⁵ |
| 300 | 10¹⁸ | −0.170 | +722 | +737 | +716 | +730 | +687 | 4.39×10¹⁵ |
| 300 | 3×10¹⁸ | −0.141 | +628 | +642 | +622 | +635 | +592 | 1.32×10¹⁶ |
| 300 | 10¹⁹ | −0.110 | +524 | +539 | +518 | +532 | +489 | 4.38×10¹⁶ |
| 300 | 3×10¹⁹ | −0.082 | +429 | +444 | +424 | +437 | +394 | 1.31×10¹⁷ |
| 300 | 10²⁰ | −0.050 | +326 | +340 | +320 | +333 | +292 | 4.30×10¹⁷ |
| 300 | 3×10²⁰ | −0.019 | +234 | +246 | +226 | +239 | +200 | 1.24×10¹⁸ |
| 300 | 10²¹ | +0.019 | +138 | +142 | +124 | +137 | +107 | 3.55×10¹⁸ |
| 600 | 10¹⁷ | −0.512 | +988 | +979 | +971 | +978 | +965 | 2.50×10¹⁴ |
| 600 | 3×10¹⁷ | −0.455 | +894 | +885 | +876 | +884 | +870 | 7.50×10¹⁴ |
| 600 | 10¹⁸ | −0.393 | +790 | +781 | +773 | +780 | +767 | 2.50×10¹⁵ |
| 600 | 3×10¹⁸ | −0.336 | +696 | +686 | +678 | +685 | +672 | 7.50×10¹⁵ |
| 600 | 10¹⁹ | −0.274 | +592 | +583 | +574 | +582 | +568 | 2.50×10¹⁶ |
| 600 | 3×10¹⁹ | −0.217 | +497 | +488 | +479 | +487 | +474 | 7.47×10¹⁶ |
| 600 | 10²⁰ | −0.154 | +394 | +384 | +376 | +383 | +370 | 2.47×10¹⁷ |
| 600 | 3×10²⁰ | −0.095 | +299 | +289 | +281 | +288 | +277 | 7.20×10¹⁷ |
| 600 | 10²¹ | −0.026 | +197 | +183 | +177 | +183 | +176 | 2.18×10¹⁸ |
| 900 | 10¹⁷ | −0.807 | +1026 | +1001 | +1004 | +1005 | +1002 | 1.75×10¹⁴ |
| 900 | 3×10¹⁷ | −0.721 | +932 | +906 | +909 | +910 | +908 | 5.26×10¹⁴ |
| 900 | 10¹⁸ | −0.628 | +829 | +803 | +806 | +807 | +804 | 1.75×10¹⁵ |
| 900 | 3×10¹⁸ | −0.543 | +734 | +708 | +711 | +712 | +710 | 5.26×10¹⁵ |
| 900 | 10¹⁹ | −0.449 | +630 | +604 | +608 | +608 | +606 | 1.75×10¹⁶ |
| 900 | 3×10¹⁹ | −0.364 | +536 | +510 | +513 | +514 | +511 | 5.24×10¹⁶ |
| 900 | 10²⁰ | −0.270 | +432 | +406 | +409 | +410 | +408 | 1.74×10¹⁷ |
| 900 | 3×10²⁰ | −0.183 | +338 | +310 | +314 | +315 | +313 | 5.10×10¹⁷ |
| 900 | 10²¹ | −0.082 | +235 | +204 | +211 | +210 | +211 | 1.58×10¹⁸ |

With four different tenths of the k-points left out of the fit, the mean S at 300 K and 10¹⁹ holes per cm³ is +531.4, +532.2, +532.0 and +531.6.

With electrons, BoltzTraP2's sums give the following, with S in μV/K:

| T (K) | Net doping per cm³ | Fermi level into the band (eV) | S xx | S yy | S zz | Mean S | Mean S in the second model | σ/τ (S/(m s)) |
| --- | --- | --- | --- | --- | --- | --- | --- | --- |
| 300 | 10¹⁷ | −0.174 | −803 | −771 | −771 | −791 | −723 | 1.45×10¹⁵ |
| 300 | 3×10¹⁷ | −0.146 | −708 | −676 | −676 | −696 | −628 | 4.35×10¹⁵ |
| 300 | 10¹⁸ | −0.114 | −605 | −573 | −572 | −592 | −525 | 1.45×10¹⁶ |
| 300 | 3×10¹⁸ | −0.086 | −511 | −478 | −478 | −498 | −430 | 4.35×10¹⁶ |
| 300 | 10¹⁹ | −0.054 | −408 | −375 | −375 | −395 | −328 | 1.44×10¹⁷ |
| 300 | 3×10¹⁹ | −0.024 | −316 | −283 | −282 | −303 | −236 | 4.29×10¹⁷ |
| 300 | 10²⁰ | +0.014 | −221 | −187 | −185 | −208 | −143 | 1.39×10¹⁸ |
| 300 | 3×10²⁰ | +0.058 | −146 | −108 | −101 | −132 | −70 | 3.82×10¹⁸ |
| 300 | 10²¹ | +0.127 | −93 | −41 | −7 | −75 | −10 | 9.72×10¹⁸ |
| 600 | 10¹⁷ | −0.414 | −914 | −858 | −839 | −894 | −821 | 1.08×10¹⁵ |
| 600 | 3×10¹⁷ | −0.358 | −820 | −763 | −745 | −800 | −726 | 3.23×10¹⁵ |
| 600 | 10¹⁸ | −0.295 | −716 | −659 | −641 | −696 | −623 | 1.08×10¹⁶ |
| 600 | 3×10¹⁸ | −0.239 | −621 | −565 | −546 | −601 | −528 | 3.22×10¹⁶ |
| 600 | 10¹⁹ | −0.176 | −518 | −461 | −443 | −498 | −425 | 1.07×10¹⁷ |
| 600 | 3×10¹⁹ | −0.118 | −424 | −367 | −348 | −404 | −331 | 3.20×10¹⁷ |
| 600 | 10²⁰ | −0.053 | −323 | −265 | −245 | −303 | −231 | 1.04×10¹⁸ |
| 600 | 3×10²⁰ | +0.013 | −235 | −176 | −151 | −216 | −145 | 2.95×10¹⁸ |
| 600 | 10²¹ | +0.099 | −148 | −88 | −48 | −131 | −71 | 8.34×10¹⁸ |
| 900 | 10¹⁷ | −0.681 | −959 | −905 | −877 | −942 | −881 | 8.34×10¹⁴ |
| 900 | 3×10¹⁷ | −0.596 | −864 | −810 | −782 | −848 | −787 | 2.50×10¹⁵ |
| 900 | 10¹⁸ | −0.503 | −760 | −706 | −679 | −744 | −683 | 8.34×10¹⁵ |
| 900 | 3×10¹⁸ | −0.418 | −666 | −612 | −584 | −649 | −589 | 2.50×10¹⁶ |
| 900 | 10¹⁹ | −0.324 | −562 | −508 | −480 | −546 | −485 | 8.32×10¹⁶ |
| 900 | 3×10¹⁹ | −0.238 | −468 | −414 | −386 | −451 | −391 | 2.49×10¹⁷ |
| 900 | 10²⁰ | −0.143 | −365 | −311 | −282 | −349 | −289 | 8.18×10¹⁷ |
| 900 | 3×10²⁰ | −0.051 | −272 | −218 | −187 | −257 | −199 | 2.36×10¹⁸ |
| 900 | 10²¹ | +0.062 | −172 | −121 | −81 | −159 | −112 | 7.00×10¹⁸ |

With four different tenths of the k-points left out of the fit, the mean S at 300 K and 10¹⁹ electrons per cm³ is −395.1, −395.1, −398.5 and −395.0.

### Limits

The error bar on a Seebeck coefficient from the bands alone is its largest change when a tenth of the k-points is left out of the fit. That covers the sampling alone, and not the functional or the model. Along [0 0 −1] the electrons' mass is over 3, so their motion that way would be by hopping, and band transport's values along it aren't to be believed. Two of the holes' bands meet within 0.1 eV of the edge. The series rounds such a crossing, which can move the mass by more than its error bar. Two of the electrons' bands meet within 0.1 eV of the edge. The series rounds such a crossing, which can move the mass by more than its error bar. Spin–orbit coupling is left out of S6, though heavy elements make up much of a band edge in the run that relaxed the cell, so that side's mass is uncertain. No power factor is given for holes. The holes' conductivity mass is over 3 electron masses, so they would go only about an atomic spacing between collisions, and band transport doesn't describe them. No power factor is given for electrons. It would need the static permittivity and the elastic constants of this cell from DFT. The holes are so heavy that they may hop, and the Seebeck coefficient of a band then doesn't apply. The bands are taken as rigid, and as they are at 0 K. Whether the crystal can be doped so far, or survives these temperatures, isn't decided here.
